# Simulated properties of Mg5Sb4S2O9, polymorph S1 (part 2 of 2)

The nominal charges in Mg5Sb4S2O9 are Mg +2, Sb +3, S -2 and O -2. A structure search gave the polymorphs and their orderings their names. “The learned potential” is the interatomic potential of that search. PET-MAD and PET-OMat are open learned potentials, and are named wherever they're used. These logs supplement a report on the compound, whose other calculations supply the inputs that aren't derived here.

S1, an ordered state, as relaxed in r²SCAN+rVV10 with no U, in fractional coordinates:
P-1; a 7.973, b 8.091, c 10.856, α 98.3, β 106.7, γ 100.0
Mg 1c 0.000 0.500 0.000
Mg 2i 0.787 0.486 0.708
Mg 2i 0.455 0.615 0.614
Mg 2i 0.221 0.460 0.804
Mg 2i 0.593 0.423 0.901
Mg 1g 0.000 0.500 0.500
Sb 2i 0.675 0.787 0.948
Sb 2i 0.346 0.186 0.584
Sb 2i 0.845 0.122 0.789
Sb 2i 0.102 0.772 0.734
S 2i 0.931 0.231 0.616
S 2i 0.530 0.972 0.676
O 2i 0.047 0.610 0.842
O 2i 0.878 0.640 0.596
O 2i 0.450 0.636 0.939
O 2i 0.225 0.606 0.658
O 2i 0.653 0.642 0.780
O 2i 0.788 0.339 0.851
O 2i 0.373 0.308 0.759
O 2i 0.189 0.369 0.964
O 2i 0.532 0.375 0.568
Mg has 5 or 6 S/O at 1.94–2.78 Å (uncounted ones from 2.42); Sb has 3 S/O at 1.94–2.59 Å.
By those neighbours, the Mg polyhedra share corners and edges with one another and form sheets; the Sb polyhedra share corners with one another and form isolated groups. All the bonds between cations and anions together form a three-dimensional network.

A calculation below may use another cell or other axes, or relax the structure again.

## Surface energies, cleavage and equilibrium shape of Mg₅Sb₄S₂O₉, polymorph S1

### Set-up

The slabs are cut from polymorph S1, as DFT relaxed it. Miller indices refer to the conventional P-1 cell with a = 7.973, b = 8.091 and c = 10.856 Å, α = 98.3°, β = 106.7° and γ = 100.0°.

A face's energy γ is what it costs to make a unit of its area, found from a slab with two faces: γ = (E_slab − N e_crystal)/2A, where the slab has N atoms and A is the area of one side. It sets which faces a crystal shows, where it cleaves, and how much small particles or thin films pay for their surface.

The many faces and cuts are ranked first in PET-MAD, an open machine-learned potential trained on r²SCAN, with the D3 dispersion correction added. The faces tried are the lattice's densest planes and those whose planes of atoms lie furthest apart. Each is cut between every two planes of atoms, through a plane whose atoms can be shared between the two sides, and along the path that breaks the weakest bonds, which needn't be flat. Every slab has the crystal's own composition. The lowest cuts are relaxed with their middle held, first in their own symmetry and then after a random shake of 0.1 Å.

### The ranking in PET-MAD

| Face | Spacing of lattice planes (Å) | Widest empty space between planes of atoms (Å) | Faces of its kind, with their opposites |
| --- | --- | --- | --- |
| (001) | 10.17 | 0.69 | 2 |
| (010) | 7.79 | 0.73 | 2 |
| (100) | 7.44 | 0.74 | 2 |
| (1 0 −1) | 7.21 | 0.41 | 2 |
| (0 1 −1) | 6.92 | 0.60 | 2 |
| (1 −1 0) | 6.12 | 0.35 | 2 |
| (011) | 5.65 | 0.40 | 2 |
| (−1 1 1) | 5.50 | 0.45 | 2 |
| (101) | 5.25 | 0.82 | 2 |
| (1 1 −1) | 5.11 | 0.47 | 2 |
| (2 0 −3) | 3.04 | 0.74 | 2 |
| (1 0 −2) | 5.01 | 0.71 | 2 |

For the cuts that were relaxed the program returned the following, with energies in J/m². Each relaxation has at most 90 steps, and a shake is kept only if it gains over 0.02 J/m² and 4%. A result is rejected if an atom moves over 3 Å, atoms come too close, the slab swells by 2.4 Å or its surface energy falls below −0.03 J/m², which may also drop a real reconstruction. Broken bonds are counted for one surface cell, whose area is given. A bond's cutoff is put in the widest gap among that pair's distances in the crystal, between 1.15 and 1.4 times the shortest, which gives 2.57 Å for Mg–O, 2.47 Å for Sb–O, 3.47 Å for Mg–S and 3.05 Å for Sb–S.

| Face | Atoms | Area (Å²) | Like sides | Broken bonds | Largest move (Å) | As cut | Relaxed | Shaken |
| --- | --- | --- | --- | --- | --- | --- | --- | --- |
| (010) | 80 | 82.9 | yes | 2 Mg–S | 0.18 | 0.303 | 0.255 | 0.255 |
| (010) | 80 | 82.9 | yes | 4 Sb–S | 1.21 | 0.960 | 0.366 | 0.366 |
| (010) | 80 | 82.9 | no | 2 Sb–S, 1 Mg–S | 2.64 | 0.760 | 0.475 | 0.475 |
| (010) | 80 | 82.9 | no | 2 Sb–S, 1 Sb–O, 1 Mg–S | 1.46 | 0.948 | 0.680 | 0.680 |
| (011) | 80 | 114.4 | no | 3 Mg–S, 4 Mg–O | 0.48 | 0.944 | 0.803 | 0.803 |
| (0 1 −1) | 80 | 93.4 | no | 4 Mg–O, 3 Mg–S | 0.77 | 1.081 | 0.831 | 0.831 |
| (0 1 −1) | 80 | 93.4 | no | 2 Sb–O, 6 Mg–O, 2 Mg–S | 1.46 | 1.516 | 0.874 | 0.874 |
| (0 1 −1) | 160 | 186.9 | no | 11 Mg–O, 3 Sb–O, 4 Mg–S | 1.33 | 1.421 | 0.875 | 0.875 |
| (011) | 160 | 228.8 | yes | 4 Sb–O, 18 Mg–O, 4 Mg–S | 1.29 | 1.260 | 0.881 | 0.881 |
| (001) | 160 | 127.0 | yes | 2 Mg–S, 8 Mg–O | 0.94 | 1.223 | 0.888 | 0.888 |
| (100) | 80 | 86.9 | no | 1 Sb–O, 1 Sb–S, 7 Mg–O | 1.08 | 1.452 | 0.897 | 0.897 |
| (1 1 −1) | 80 | 126.6 | no | 9 Mg–O, 6 Mg–S | 0.67 | 1.307 | 0.899 | 0.899 |
| (1 −1 0) | 80 | 105.5 | no | 8 Mg–O, 1 Mg–S, 1 Sb–S | 1.34 | 1.341 | 0.906 | 0.906 |
| (1 0 −2) | 80 | 128.9 | yes | 4 Mg–S, 12 Mg–O | 0.44 | 1.305 | 0.924 | 0.924 |
| (1 1 −1) | 80 | 126.6 | no | 2 Sb–O, 7 Mg–O, 1 Sb–S, 3 Mg–S | 1.24 | 1.405 | 0.965 | 0.965 |
| (101) | 160 | 246.0 | no | 2 Sb–S, 3 Mg–S, 4 Sb–O, 16 Mg–O | 1.02 | 1.391 | 0.965 | 0.965 |
| (−1 1 1) | 160 | 235.0 | yes | 18 Mg–O, 4 Sb–O | 1.66 | 1.486 | 0.968 | 0.968 |
| (1 1 −1) | 80 | 126.6 | no | 9 Mg–O, 2 Sb–O, 3 Mg–S, 1 Sb–S | 2.37 | 1.460 | 0.982 | 0.982 |
| (0 1 −1) | 80 | 93.4 | no | 5 Mg–O, 1 Sb–O, 2 Mg–S | 1.51 | 1.335 | 0.984 | 0.984 |
| (−1 1 1) | 80 | 117.5 | no | 9 Mg–O, 2 Sb–O | 1.09 | 1.489 | 0.996 | 0.996 |
| (101) | 80 | 123.0 | no | 2 Sb–O, 8 Mg–O, 1 Sb–S, 2 Mg–S | 1.10 | 1.430 | 0.999 | 0.999 |
| (1 1 −1) | 80 | 126.6 | no | 9 Mg–O, 5 Mg–S, 1 Sb–S | 0.72 | 1.465 | 1.014 | 1.014 |
| (1 −1 0) | 80 | 105.5 | no | 7 Mg–O, 5 Mg–S | 1.96 | 1.376 | 1.022 | 1.022 |
| (011) | 80 | 114.4 | no | 1 Sb–O, 9 Mg–O, 2 Sb–S, 2 Mg–S | 2.09 | 1.802 | 1.023 | 1.023 |
| (100) | 80 | 86.9 | no | 7 Mg–O, 3 Mg–S | 1.62 | 1.387 | 1.030 | 1.030 |
| (001) | 80 | 63.5 | no | 1 Mg–S, 4 Mg–O | 0.67 | 1.289 | 1.032 | 1.032 |
| (011) | 80 | 114.4 | no | 10 Mg–O, 4 Sb–O, 2 Mg–S | 2.00 | 1.657 | 1.045 | 1.045 |
| (−1 1 1) | 80 | 117.5 | no | 3 Sb–O, 7 Mg–O, 1 Mg–S, 1 Sb–S | 1.41 | 1.424 | 1.046 | 1.046 |
| (101) | 80 | 123.0 | no | 2 Sb–O, 8 Mg–O, 1 Sb–S, 1 Mg–S | 0.88 | 1.385 | 1.069 | 1.069 |
| (1 −1 0) | 80 | 105.5 | no | 7 Mg–O, 1 Sb–S, 2 Mg–S | 0.72 | 1.355 | 1.075 | 1.075 |
| (1 1 −1) | 160 | 253.2 | no | 5 Sb–O, 17 Mg–O, 6 Mg–S, 2 Sb–S | 2.35 | 1.588 | 1.080 | 1.080 |
| (−1 1 1) | 160 | 235.0 | no | 5 Sb–O, 16 Mg–O, 2 Mg–S, 2 Sb–S | 2.23 | 1.488 | 1.084 | 1.084 |
| (1 −1 0) | 80 | 105.5 | no | 9 Mg–O, 3 Sb–O | 1.29 | 1.585 | 1.086 | 1.086 |
| (011) | 160 | 228.8 | yes | 10 Mg–S, 12 Mg–O, 8 Sb–O | 2.14 | 1.855 | 1.096 | 1.095 |
| (101) | 80 | 123.0 | no | 11 Mg–O, 4 Mg–S | 1.15 | 1.602 | 1.101 | 1.101 |
| (101) | 80 | 123.0 | no | 1 Sb–O, 9 Mg–O, 3 Mg–S | 1.07 | 1.462 | 1.115 | 1.115 |
| (100) | 80 | 86.9 | no | 1 Sb–O, 6 Mg–O, 2 Mg–S, 1 Sb–S | 1.24 | 1.590 | 1.134 | 1.134 |
| (001) | 160 | 127.0 | yes | 14 Mg–O, 4 Sb–O | 2.04 | 2.327 | 1.144 | 1.144 |
| (0 1 −1) | 160 | 186.9 | yes | 12 Mg–O, 6 Mg–S, 8 Sb–O | 2.55 | 2.189 | 1.145 (cut to 40 steps, as more were rejected) | rejected |
| (1 0 −2) | 80 | 128.9 | no | 1 Sb–S, 3 Sb–O, 11 Mg–O, 1 Mg–S | 2.92 | 1.927 | 1.152 | 1.152 |
| (1 0 −1) | 80 | 89.7 | no | 2 Sb–O, 7 Mg–O, 2 Mg–S | 0.90 | 1.631 | 1.162 | 1.162 |
| (1 −1 0) | 160 | 211.1 | yes | 14 Mg–O, 6 Mg–S, 8 Sb–O, 4 Sb–S | 2.49 | 2.022 | 1.172 | 1.172 |
| (100) | 160 | 173.8 | no | 3 Sb–O, 2 Sb–S, 14 Mg–O | 1.29 | 1.700 | 1.175 | 1.175 |
| (101) | 160 | 246.0 | yes | 22 Mg–O, 4 Mg–S, 8 Sb–O, 4 Sb–S | 1.83 | 2.684 | 1.203 | 1.202 |
| (1 0 −1) | 80 | 89.7 | no | 4 Mg–S, 9 Mg–O | 0.75 | 1.605 | 1.228 | 1.228 |
| (100) | 160 | 173.8 | yes | 14 Mg–O, 6 Mg–S, 4 Sb–O | 1.05 | 1.810 | 1.233 | 1.233 |
| (−1 1 1) | 80 | 117.5 | no | 1 Sb–O, 2 Sb–S, 8 Mg–O, 2 Mg–S | 1.07 | 1.682 | 1.240 | 1.240 |
| (−1 1 1) | 160 | 235.0 | yes | 14 Mg–S, 16 Mg–O, 8 Sb–O, 4 Sb–S | 2.03 | 2.518 | 1.279 (cut to 40 steps, as more were rejected) | rejected |
| (1 0 −2) | 80 | 128.9 | yes | 12 Mg–O, 2 Mg–S, 2 Sb–S | 0.62 | 1.711 | 1.299 | 1.298 |
| (2 0 −3) | 120 | 212.7 | no | 19 Mg–O, 2 Sb–O, 6 Mg–S | 0.63 | 1.584 | 1.349 | 1.349 |
| (1 0 −1) | 80 | 89.7 | no | 9 Mg–O, 2 Mg–S, 2 Sb–S | 1.53 | 2.147 | 1.350 | 1.348 |
| (2 0 −3) | 120 | 212.7 | no | 18 Mg–O, 5 Sb–O, 2 Mg–S, 2 Sb–S | 2.03 | 1.919 | 1.351 | 1.351 |
| (1 0 −1) | 80 | 89.7 | no | 7 Mg–O, 2 Sb–O, 2 Mg–S | 1.21 | 1.909 | 1.353 | 1.353 |
| (1 0 −1) | 160 | 179.4 | no | 3 Mg–S, 15 Mg–O, 4 Sb–O | 1.18 | 1.851 | 1.356 | 1.356 |
| (1 0 −2) | 80 | 128.9 | yes | 2 Sb–O, 10 Mg–O, 2 Mg–S, 2 Sb–S | 1.25 | 1.798 | 1.393 | 1.393 |
| (1 0 −2) | 80 | 128.9 | no | 9 Mg–O, 6 Sb–O, 1 Mg–S | 2.90 | 2.197 | 1.413 | rejected |
| (1 0 −1) | 160 | 179.4 | yes | 2 Mg–S, 20 Mg–O, 4 Sb–O | 1.69 | 2.397 | 1.466 | 1.466 |
| (2 0 −3) | 120 | 212.7 | no | 21 Mg–O, 4 Mg–S, 4 Sb–S | 1.51 | 1.935 | 1.506 | 1.506 |
| (1 1 −1) | 160 | 253.2 | yes | 2 Mg–S, 20 Mg–O, 12 Sb–O, 4 Sb–S | 1.65 | 2.705 | 1.635 | 1.635 |

A face's best cut is its lowest, though a tie within 5% goes to one with like sides, and then to the one with fewest atoms. The whole ranking took 21 minutes on a machine with 16 CPU cores.

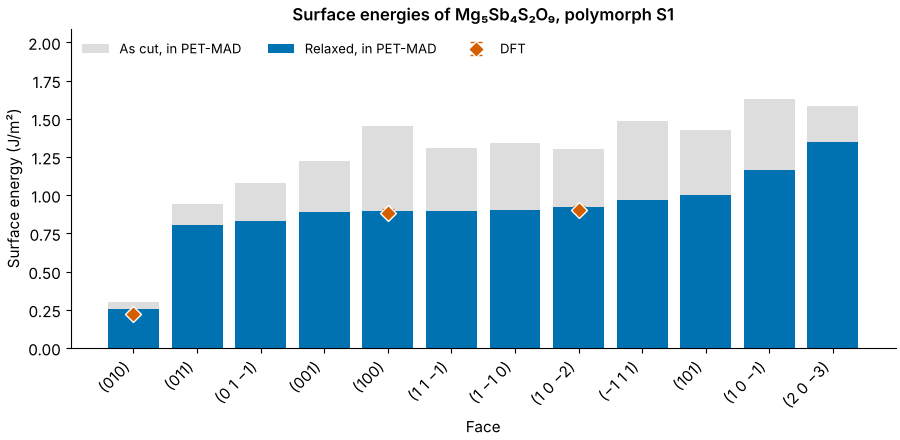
The energy of each face's best cut, before and after relaxing in PET-MAD, and in DFT for the faces that were run there, with their numerical errors where those are larger than the markers.

### The equilibrium shape

By Wulff's construction, the shape of least surface energy for its volume has each face at a distance from the centre in proportion to its γ. A face whose plane lies outside the others' doesn't appear. Where a slab's sides differ, both get their mean energy.

| Face | γ (J/m²) | Share of the area |
| --- | --- | --- |
| (010) | 0.255 | 63% |
| (011) | 0.803 | none |
| (0 1 −1) | 0.831 | none |
| (001) | 0.888 | 10% |
| (100) | 0.897 | 11% |
| (1 1 −1) | 0.899 | under 1% |
| (1 −1 0) | 0.906 | 1% |
| (1 0 −2) | 0.924 | 10% |
| (−1 1 1) | 0.968 | under 1% |
| (101) | 0.999 | 3% |
| (1 0 −1) | 1.162 | none |
| (2 0 −3) | 1.349 | none |

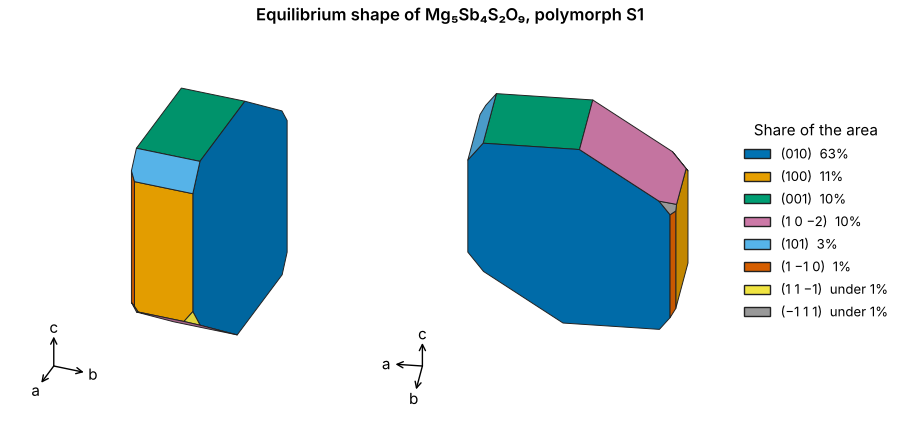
The equilibrium shape by Wulff's construction from PET-MAD's surface energies, seen from two directions. Faces that symmetry makes equal share a colour with their opposites, and the arrows are the cell's edges.

The mean over the area is Σ share × γ = 0.495 J/m², and the faces' spread about it is 64% of that. With the distances in units of γ, the shape has an area of 9.131 and a volume of 1.506, so its shape factor A/V^(2/3) is 6.95, against (36π)^(1/3) = 4.84 for a sphere. The crystal has 16.16 Å³ an atom, so a particle whose volume is that of a cube of side L has a surface energy per atom of 30.88 meV/Å² × 6.95 × 16.16 Å³/L, which is 69 meV for 5 nm, 17 meV for 20 nm and 3 meV for 100 nm.

### Slabs in DFT

The faces (010), (100) and (1 0 −2) are calculated in r²SCAN+rVV10, in VASP with a 600 eV cutoff. Each run starts from PET-MAD's slab. After each DFT point, the next geometry is the least of PET-MAD's energy with its slope corrected to DFT's forces, within 0.2 Å.

#### The (010) face

The slab has 80 atoms in 2 repeats of the crystal, and as cut is 16.0 Å thick between its outermost atoms, with 14.3 Å of vacuum. Its surface cell is 7.973 by 10.856 Å at 73.3°, with an area of 82.90 Å², and its k-mesh is 3×2×1. The cut breaks 2 Mg–S bonds in each surface cell. For speed the projectors are applied in real space, here and in the crystal's run. A symmetry turns one side into the other, so the slab has no dipole. The 26 atoms nearest the middle are held.

The crystal itself is calculated first, in a cell with the same surface vectors and a 3×2×3 mesh, so that errors of the mesh cancel. VASP printed:

```
  FREE ENERGIE OF THE ION-ELECTRON SYSTEM (eV)
  ---------------------------------------------------
  free  energy   TOTEN  =      -458.05497549 eV

  energy  without entropy=     -458.05497549  energy(sigma->0) =     -458.05497549

 POSITION                                       TOTAL-FORCE (eV/Angst)
 -----------------------------------------------------------------------------------
      0.01037      2.64955      4.16540         0.002266      0.003773      0.008323
      7.35584      5.25372      4.40607         0.002350      0.002564      0.007829
      2.88194      1.67674      4.36980         0.004309     -0.004235      0.004607
      2.00824      4.55420      4.14095        -0.003961     -0.000914      0.002417
      4.98551      3.34115      4.42183        -0.004650     -0.007190     -0.001815
      6.26652      2.11082      2.05954        -0.006266      0.008553     -0.002370
      3.28927      3.01129      1.81179        -0.007359      0.005596     -0.009650
      1.09554      0.97812      2.29280         0.003750     -0.002835     -0.011619
      5.06095      5.10881      2.33950        -0.006790      0.000723     -0.007809
      8.58809     11.06668      4.32990        -0.003750      0.002835      0.011619
      4.62269      6.93599      4.28320         0.006790     -0.000723      0.007809
      3.41711      9.93398      4.56317         0.006266     -0.008553      0.002370
      6.39436      9.03351      4.81091         0.007359     -0.005596      0.009650
      9.67326      9.39525      2.45730        -0.002266     -0.003773     -0.008323
      7.67539      7.49060      2.48175         0.003961      0.000914     -0.002417
      4.69813      8.70365      2.20087         0.004650      0.007190      0.001815
      2.32780      6.79108      2.21663        -0.002350     -0.002564     -0.007829
      6.80170     10.36806      2.25290        -0.004309      0.004235     -0.004607
      7.26800      0.82373      3.31135        -0.000000      0.000000      0.000000
      6.50113      3.83488      3.19888         0.003875      0.002153      0.000674
      3.96431      5.03024      4.20786         0.002636      0.000734      0.001469
      1.72618      2.79098      2.99762        -0.002503      0.000639     -0.000259
      4.44177      1.72741      2.70926         0.003720     -0.002387      0.008114
      8.82853      6.02240      3.31135        -0.000000      0.000000      0.000000
      7.95745      9.25381      3.62508         0.002503     -0.000639      0.000259
      5.24187     10.31739      3.91344        -0.003720      0.002387     -0.008114
      3.18250      8.20992      3.42382        -0.003875     -0.002153     -0.000674
      5.71933      7.01455      2.41484        -0.002636     -0.000734     -0.001469
      8.29444      4.36836      1.21325         0.000050     -0.002494     -0.002920
      3.86508      4.96989      6.99042         0.009304     -0.003806      0.003100
      1.38919      7.67644      5.40945        -0.000050      0.002494      0.002920
      4.40770      8.72237      7.42704        -0.009304      0.003806     -0.003100
      4.43335      1.84225      5.54926         0.006324      0.005219     -0.016970
      3.79215      4.62837      0.86459         0.014756     -0.011718      0.027900
      7.22455      2.39989      0.36772        -0.018190      0.007078      0.019123
      0.55481      4.04071      5.43458         0.000902      0.000803     -0.029994
      5.89149      7.41642      5.75811        -0.014756      0.011718     -0.027900
      5.25029     10.20255      1.07344        -0.006324     -0.005219      0.016970
      9.12883      8.00408      1.18812        -0.000902     -0.000803      0.029994
      2.45909      9.64491      6.25498         0.018190     -0.007078     -0.019123
 -----------------------------------------------------------------------------------
    total drift:                                0.000912      0.001178      0.001340
```

Its 40 atoms have −458.0550 eV, or −11.45137 eV each, and its largest force is 0.034 eV/Å. Those leftover forces are taken off the slab's, and the work that they do is added back to its energy, so that only the face moves the atoms.

The slab's point 1:

```
       N       E                     dE             d eps       ncg     rms          rms(c)
DAV:   1    -0.914296320095E+03   -0.91430E+03   -0.18707E+01  5392   0.267E+01    0.510E+00
DAV:   2    -0.914118753100E+03    0.17757E+00   -0.28230E+00  5384   0.117E+01    0.406E+00
DAV:   3    -0.913816328294E+03    0.30242E+00   -0.71529E-01  5632   0.702E+00    0.238E+00
DAV:   4    -0.913799010857E+03    0.17317E-01   -0.30150E-01  5728   0.263E+00    0.176E+00
DAV:   5    -0.913788169992E+03    0.10841E-01   -0.78502E-02  5744   0.270E+00    0.794E-01
DAV:   6    -0.913781051816E+03    0.71182E-02   -0.37301E-02  5736   0.152E+00    0.425E-01
DAV:   7    -0.913781179244E+03   -0.12743E-03   -0.66917E-03  5224   0.474E-01    0.367E-01
DAV:   8    -0.913780635345E+03    0.54390E-03   -0.10556E-03  5216   0.293E-01    0.322E-01
DAV:   9    -0.913779655459E+03    0.97989E-03   -0.49831E-03  5488   0.470E-01    0.169E-01
DAV:  10    -0.913779654175E+03    0.12841E-05   -0.15799E-03  4992   0.229E-01    0.120E-01
DAV:  11    -0.913779629944E+03    0.24232E-04   -0.20866E-03  4552   0.212E-01    0.762E-02
DAV:  12    -0.913779826427E+03   -0.19648E-03   -0.60664E-04  4336   0.200E-01    0.431E-02
DAV:  13    -0.913780135772E+03   -0.30934E-03   -0.19075E-04  3096   0.111E-01    0.563E-02
DAV:  14    -0.913780603251E+03   -0.46748E-03   -0.84224E-04  4088   0.207E-01    0.500E-02
DAV:  15    -0.913780860171E+03   -0.25692E-03   -0.68970E-04  4520   0.113E-01    0.340E-02
DAV:  16    -0.913780899865E+03   -0.39694E-04   -0.21214E-05  2496   0.537E-02    0.346E-02
DAV:  17    -0.913780907806E+03   -0.79408E-05   -0.17608E-05  2320   0.497E-02
   1 F= -.91378091E+03 E0= -.91378091E+03  d E =-.759732E-26

  FREE ENERGIE OF THE ION-ELECTRON SYSTEM (eV)
  ---------------------------------------------------
  free  energy   TOTEN  =      -913.78090781 eV

  energy  without entropy=     -913.78090781  energy(sigma->0) =     -913.78090781

 POSITION                                       TOTAL-FORCE (eV/Angst)
 -----------------------------------------------------------------------------------
      3.29688      3.03061      9.80442         0.019135      0.020687     -0.047674
      6.25926      2.09907     10.02091         0.004048      0.045184     -0.038341
      4.70082      8.58366     10.03538         0.021644      0.057701      0.007059
      2.33127      6.78120     10.21754        -0.020973      0.000019     -0.023575
      6.79002     10.34327     10.22632        -0.034484      0.012836      0.009115
      1.11587      0.91718     10.28182         0.015131     -0.002001     -0.030589
      5.09325      5.13186     10.26889        -0.041908     -0.054815     -0.056198
      9.68882      9.39094     10.41784        -0.024024     -0.051945      0.019244
      7.67725      7.48821     10.40833         0.021554     -0.030920     -0.000783
      2.00389      4.54478     12.10955        -0.005688      0.001101     -0.025172
      7.98533      2.64427     12.13192        -0.000253     -0.005115     -0.014984
      4.62269      6.93599     12.24754        -0.036782     -0.061981      0.106118
      5.46703      0.66934     12.29424        -0.014091     -0.050817      0.001841
      2.88194      1.67674     12.33414         0.084241      0.167032      0.071514
      7.35584      5.25372     12.37041        -0.110768      0.044329     -0.130619
      4.98551      3.34115     12.38617         0.036395      0.087097     -0.061773
      3.41711      9.93398     12.52750         0.115632     -0.093918     -0.117304
      6.39436      9.03351     12.77525        -0.038755     -0.057715     -0.196590
      1.87841      4.65875     17.57088         0.038755      0.057715      0.196590
      4.85566      3.75828     17.81863        -0.115632      0.093918      0.117304
      3.28727     10.35111     17.95997        -0.036395     -0.087097      0.061773
      8.89037      8.43854     17.97573         0.110768     -0.044329      0.130619
      2.26977      1.61818     18.01200        -0.084241     -0.167032     -0.071514
      7.65811      2.62558     18.05190         0.014091      0.050817     -0.001841
      3.65009      6.75627     18.09860         0.036782      0.061981     -0.106118
      5.13981      0.65064     18.21422         0.000253      0.005115      0.014984
      6.26888      9.14747     18.23659         0.005688     -0.001101      0.025172
      8.56896      6.20405     19.93780        -0.021554      0.030920      0.000783
      6.55738      4.30132     19.92829         0.024024      0.051945     -0.019244
      3.17953      8.56040     20.07725         0.041908      0.054815      0.056198
      4.03583      2.37774     20.06431        -0.015131      0.002001      0.030589
      1.48276      3.34898     20.11981         0.034484     -0.012836     -0.009115
      5.94150      6.91105     20.12860         0.020973     -0.000019      0.023575
      3.57195      5.10860     20.31076        -0.021644     -0.057701     -0.007059
      6.86587      1.19585     20.32522        -0.004048     -0.045184      0.038341
      1.85483      0.26431     20.54172        -0.019135     -0.020687      0.047674
      5.75290      6.99429     10.52918        -0.026989      0.029676     -0.032919
      4.43885      1.71428     10.66759         0.001589     -0.021736      0.011826
      1.70586      2.78873     10.93771        -0.002359     -0.015947      0.007150
      6.50778      3.81840     11.14350         0.011968     -0.005447      0.019704
      7.26591      0.82537     11.26287         0.005571     -0.019795      0.000773
      8.81876      5.97710     11.23378        -0.003603      0.020553      0.022242
      3.19671      8.21011     11.37382        -0.008007      0.006056      0.001876
      7.96891      9.25137     11.58477        -0.003466      0.004996     -0.005378
      5.24516     10.34539     11.90402         0.006166     -0.017872     -0.006073
      3.95161      5.01616     12.13454         0.004810      0.011588      0.021410
      4.32117      8.67610     18.21159        -0.004810     -0.011588     -0.021410
      3.02762      3.34687     18.44211        -0.006166      0.017872      0.006073
      8.27729      4.44089     18.76136         0.003466     -0.004996      0.005378
      5.07607      5.48214     18.97232         0.008007     -0.006056     -0.001876
      5.85923      2.46955     19.08327        -0.005571      0.019795     -0.000773
      7.42744      7.71516     19.11236         0.003603     -0.020553     -0.022242
      9.73842      9.87386     19.20263        -0.011968      0.005447     -0.019704
      3.44584      0.50619     19.40842         0.002359      0.015947     -0.007150
      0.71286      1.58064     19.67855        -0.001589      0.021736     -0.011826
      2.51988      6.69796     19.81696         0.026989     -0.029676      0.032919
      5.25101      3.37274      7.14030         0.071226      0.057341      0.026850
      8.29186      4.35443      9.17608        -0.032653     -0.072963     -0.011768
      9.36262      7.67644     13.37379        -0.006139      0.030909     -0.009817
      3.86508      4.96989     14.95476        -0.026010      0.034742      0.014418
      4.40770      8.72237     15.39137         0.026010     -0.034742     -0.014418
      6.88358      6.01582     16.97235         0.006139     -0.030909      0.009817
      7.95434      9.33783     21.17005         0.032653      0.072963      0.011768
     10.99520     10.31952     23.20583        -0.071226     -0.057341     -0.026850
      7.15028      2.41311      8.27629        -0.037450      0.053663      0.043307
      3.82753      4.59146      8.79221         0.042972     -0.018971     -0.000196
      5.24992     10.17282      9.02915        -0.050407     -0.065796      0.102267
      9.17650      7.98335      9.15593        -0.004771      0.065632     -0.022666
      8.52823      4.04071     13.39892        -0.011212     -0.059811     -0.014070
      4.43335      1.84225     13.51360         0.045390      0.065105     -0.070254
      5.89149      7.41642     13.72245         0.005486      0.002103      0.403835
     10.43252      9.64491     14.21932        -0.042041     -0.043203     -0.016030
      5.81369      4.04735     16.12682         0.042041      0.043203      0.016030
      2.38129      6.27583     16.62369        -0.005486     -0.002103     -0.403835
      0.71836      1.45267     16.83253        -0.045390     -0.065105      0.070254
      7.71797      9.65154     16.94722         0.011212      0.059811      0.014070
      7.06970      5.70890     21.19020         0.004771     -0.065632      0.022666
      3.02286      3.51943     21.31698         0.050407      0.065796     -0.102267
      4.44524      9.10080     21.55392        -0.042972      0.018971      0.000196
      5.97486      0.88181     22.06984         0.037450     -0.053663     -0.043307
 -----------------------------------------------------------------------------------
    total drift:                               -0.000947      0.000338     -0.000047
```

The slab's point 2, which is its lowest:

```
       N       E                     dE             d eps       ncg     rms          rms(c)
DAV:   1    -0.913594903722E+03   -0.91359E+03   -0.50422E+01  5208   0.202E+01    0.135E+00
DAV:   2    -0.913775895439E+03   -0.18099E+00   -0.21967E+00  5016   0.765E+00    0.525E-01
DAV:   3    -0.913796851479E+03   -0.20956E-01   -0.22765E-01  5416   0.191E+00    0.471E-01
DAV:   4    -0.913798228637E+03   -0.13772E-02   -0.29885E-02  5328   0.589E-01    0.396E-01
DAV:   5    -0.913796058303E+03    0.21703E-02   -0.63833E-03  5464   0.379E-01    0.183E-01
DAV:   6    -0.913797012792E+03   -0.95449E-03   -0.73776E-03  5496   0.263E-01    0.121E-01
DAV:   7    -0.913796910876E+03    0.10192E-03   -0.14497E-03  5224   0.223E-01    0.764E-02
DAV:   8    -0.913796936840E+03   -0.25964E-04   -0.27365E-04  3848   0.829E-02    0.449E-02
DAV:   9    -0.913796978289E+03   -0.41449E-04   -0.20936E-04  3632   0.630E-02    0.232E-02
DAV:  10    -0.913797012328E+03   -0.34039E-04   -0.33866E-05  2624   0.547E-02    0.124E-02
DAV:  11    -0.913797044754E+03   -0.32426E-04   -0.29720E-05  2616   0.423E-02    0.611E-03
DAV:  12    -0.913797060909E+03   -0.16155E-04   -0.15214E-05  2352   0.473E-02
   1 F= -.91379706E+03 E0= -.91379706E+03  d E =-.187594E-21

  FREE ENERGIE OF THE ION-ELECTRON SYSTEM (eV)
  ---------------------------------------------------
  free  energy   TOTEN  =      -913.79706091 eV

  energy  without entropy=     -913.79706091  energy(sigma->0) =     -913.79706091

 POSITION                                       TOTAL-FORCE (eV/Angst)
 -----------------------------------------------------------------------------------
      3.30021      3.01615      9.78267        -0.006829      0.017115      0.004151
      6.25576      2.10269     10.01620        -0.008157      0.008579     -0.000255
      4.69489      8.59061     10.04608         0.008002     -0.006641      0.000866
      2.32094      6.78970     10.20533         0.016120     -0.017878      0.006631
      6.78288     10.34267     10.23144         0.006686      0.005341      0.005177
      1.11222      0.91964     10.28161         0.000970      0.001911     -0.006453
      5.08418      5.12707     10.26539        -0.000149      0.003840     -0.000853
      9.67928      9.39067     10.42501         0.003665      0.001550     -0.012245
      7.66922      7.48591     10.40268         0.002786     -0.000388      0.006276
      2.00388      4.54643     12.10445        -0.004597     -0.004399      0.005644
      7.98560      2.64366     12.13138         0.001548      0.006762      0.008386
      4.62269      6.93599     12.24754        -0.054518     -0.067753      0.095183
      5.46703      0.66934     12.29424        -0.022391     -0.041113      0.006860
      2.88194      1.67674     12.33414         0.081455      0.172135      0.061571
      7.35584      5.25372     12.37041        -0.114658      0.045570     -0.119825
      4.98551      3.34115     12.38617         0.028015      0.088162     -0.061196
      3.41711      9.93398     12.52750         0.093064     -0.095941     -0.101063
      6.39436      9.03351     12.77525        -0.048671     -0.071309     -0.153906
      1.87841      4.65875     17.57088         0.048671      0.071309      0.153906
      4.85566      3.75828     17.81863        -0.093064      0.095941      0.101063
      3.28727     10.35111     17.95997        -0.028015     -0.088162      0.061196
      8.89037      8.43854     17.97573         0.114658     -0.045570      0.119825
      2.26977      1.61818     18.01200        -0.081455     -0.172135     -0.061571
      7.65811      2.62558     18.05190         0.022391      0.041113     -0.006860
      3.65009      6.75627     18.09860         0.054518      0.067753     -0.095183
      5.13954      0.65125     18.21475        -0.001548     -0.006762     -0.008386
      6.26889      9.14583     18.24169         0.004597      0.004399     -0.005644
      8.57698      6.20634     19.94346        -0.002786      0.000388     -0.006276
      6.56693      4.30159     19.92112        -0.003665     -0.001550      0.012245
      3.18860      8.56518     20.08074         0.000149     -0.003840      0.000853
      4.03949      2.37528     20.06453        -0.000970     -0.001911      0.006453
      1.48989      3.34959     20.11469        -0.006686     -0.005341     -0.005177
      5.95184      6.90256     20.14080        -0.016120      0.017878     -0.006631
      3.57789      5.10165     20.30005        -0.008002      0.006641     -0.000866
      6.86938      1.19223     20.32993         0.008157     -0.008579      0.000255
      1.85150      0.27877     20.56347         0.006829     -0.017115     -0.004151
      5.74196      6.99393     10.52125        -0.004158      0.005290     -0.002864
      4.43882      1.71128     10.66646         0.001533     -0.006556      0.006146
      1.70979      2.78861     10.93351        -0.001809     -0.001729     -0.005124
      6.50784      3.81752     11.14432         0.003020      0.002282      0.002274
      7.26452      0.82565     11.26258         0.002185     -0.001259     -0.006747
      8.81614      5.98195     11.23193         0.002981      0.004092     -0.001189
      3.18840      8.20975     11.37488        -0.002975      0.000082     -0.003207
      7.96424      9.25133     11.58577         0.001035     -0.001838     -0.003656
      5.24472     10.34324     11.90458        -0.005396      0.000655     -0.014122
      3.95229      5.01736     12.14065         0.000669      0.001891      0.001059
      4.32049      8.67490     18.20548        -0.000669     -0.001891     -0.001059
      3.02805      3.34902     18.44156         0.005396     -0.000655      0.014122
      8.28197      4.44093     18.76036        -0.001035      0.001838      0.003656
      5.08438      5.48251     18.97126         0.002975     -0.000082      0.003207
      5.86062      2.46927     19.08355        -0.002185      0.001259      0.006747
      7.43006      7.71031     19.11420        -0.002981     -0.004092      0.001189
      9.73837      9.87474     19.20181        -0.003020     -0.002282     -0.002274
      3.44192      0.50631     19.41262         0.001809      0.001729      0.005124
      0.71289      1.58364     19.67968        -0.001533      0.006556     -0.006146
      2.53082      6.69832     19.82489         0.004158     -0.005290      0.002864
      5.28859      3.43145      7.12999         0.015761      0.027575     -0.001917
      8.29746      4.34415      9.18478        -0.001428     -0.007042     -0.003022
      9.36262      7.67644     13.37379        -0.009840      0.017518     -0.010803
      3.86508      4.96989     14.95476        -0.025754      0.033910      0.013842
      4.40770      8.72237     15.39137         0.025754     -0.033910     -0.013842
      6.88358      6.01582     16.97235         0.009840     -0.017518      0.010803
      7.94875      9.34811     21.16136         0.001428      0.007042      0.003022
     10.95761     10.26081     23.21614        -0.015761     -0.027575      0.001917
      7.15109      2.42016      8.27550        -0.010669     -0.000164      0.038966
      3.82702      4.58797      8.78334         0.015750     -0.019514      0.045125
      5.24349     10.17220      9.03427        -0.016291     -0.026351      0.028318
      9.16511      7.99595      9.15090         0.005830     -0.000474      0.032167
      8.52823      4.04071     13.39892         0.017001     -0.064908     -0.090551
      4.43335      1.84225     13.51360         0.043304      0.060871     -0.071246
      5.89149      7.41642     13.72245         0.013720     -0.000610      0.379236
     10.43252      9.64491     14.21932        -0.042431     -0.027764     -0.022292
      5.81369      4.04735     16.12682         0.042431      0.027764      0.022292
      2.38129      6.27583     16.62369        -0.013720      0.000610     -0.379236
      0.71836      1.45267     16.83253        -0.043304     -0.060871      0.071246
      7.71797      9.65154     16.94722        -0.017001      0.064908      0.090551
      7.08109      5.69631     21.19524        -0.005830      0.000474     -0.032167
      3.02929      3.52006     21.31186         0.016291      0.026351     -0.028318
      4.44576      9.10428     21.56279        -0.015750      0.019514     -0.045125
      5.97405      0.87476     22.07064         0.010669      0.000164     -0.038966
 -----------------------------------------------------------------------------------
    total drift:                               -0.000501      0.000330      0.000194
```

The whole job in r²SCAN+rVV10, with the crystal's run, took 84 minutes on a machine with 16 CPU cores. For each point the relaxation's driver returned the following. Its force is the largest on a free atom, after the crystal's are taken off.

| Point | Energy (eV) | Work added back (eV) | Largest force (eV/Å) | Surface energy (J/m²) | Expected further fall (J/m²) | Electronic cycles |
| --- | --- | --- | --- | --- | --- | --- |
| 1 | −913.7809 | −0.0041 | 0.114 | 0.2247 | 0.0012 | 17 |
| 2 | −913.7971 | −0.0037 | 0.032 | 0.2231 | 0.0002 | 12 |

At the lowest point, γ = (E_slab + W − N e_crystal)/2A = (−913.7971 + (−0.0037) − 80 × (−11.45137))/(2 × 82.90) = 0.01393 eV/Å², or 0.223 J/m². PET-MAD gave 0.255. The largest force on a held atom is 0.38 eV/Å. The relaxation ends here, since the forces on free atoms are under 0.04 eV/Å.

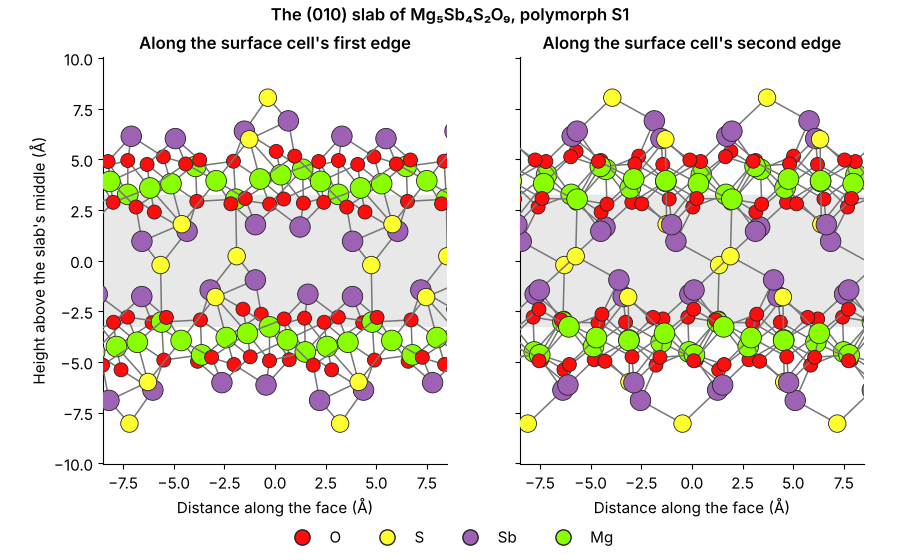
The (010) slab at its lowest point in DFT, seen edge on from two directions, with vacuum above and below. The grey band spans the atoms that were held where the crystal has them.

To test the thickness, the same cut is relaxed in PET-MAD with more repeats and a deeper skin of free atoms, in the cut's own symmetry. It returned:

| Atoms | Thickness (Å) | Energy (eV) | Crystal's energy per atom (eV) | γ (J/m²) |
| --- | --- | --- | --- | --- |
| 80 | 16.03 | −507.1222 | −6.372024 | 0.2551 |
| 120 | 23.82 | −762.0737 | −6.372024 | 0.2483 |

To test the mesh, the first point is run again on 4×3×1, with the crystal on 4×3×3. The crystal's energy and then the slab's:

```
  FREE ENERGIE OF THE ION-ELECTRON SYSTEM (eV)
  ---------------------------------------------------
  free  energy   TOTEN  =      -458.05475231 eV

  energy  without entropy=     -458.05475231  energy(sigma->0) =     -458.05475231

  FREE ENERGIE OF THE ION-ELECTRON SYSTEM (eV)
  ---------------------------------------------------
  free  energy   TOTEN  =      -913.78119602 eV

  energy  without entropy=     -913.78119602  energy(sigma->0) =     -913.78119602
```

With −0.0041 eV of work added back, they give 0.2246 J/m² against 0.2247, a change of −0.0001.

Once relaxed it has S outermost. The atom that moved most is O 3, by 0.16 Å. The atoms are numbered in the order of VASP's output. In the table x and y lie in the face and z is the height above the slab's middle, all in Å. The move is from the atom's place in the crystal, and a positive outward move is away from the middle. Neighbours are counted out to the bonds' cutoffs.

| Atom | x | y | z | Move | Outward | Neighbours in the crystal, as cut and relaxed |
| --- | --- | --- | --- | --- | --- | --- |
| O 1 | 3.300 | 3.016 | −5.390 | 0.014 | −0.007 | 3, 3, 3 |
| O 2 | 6.256 | 2.103 | −5.157 | 0.016 | +0.008 | 4, 4, 4 |
| O 3 | 4.695 | 8.591 | −5.127 | 0.164 | +0.119 | 4, 4, 3 |
| O 4 | 2.321 | 6.790 | −4.968 | 0.025 | −0.024 | 3, 3, 3 |
| O 5 | 6.783 | 10.343 | −4.942 | 0.035 | −0.014 | 4, 4, 4 |
| O 6 | 1.112 | 0.920 | −4.891 | 0.066 | −0.024 | 4, 4, 4 |
| O 7 | 5.084 | 5.127 | −4.908 | 0.048 | +0.038 | 4, 4, 4 |
| O 8 | 9.679 | 9.391 | −4.748 | 0.008 | −0.003 | 4, 4, 4 |
| O 9 | 7.669 | 7.486 | −4.770 | 0.044 | +0.043 | 4, 4, 4 |
| O 10 | 2.004 | 4.546 | −3.069 | 0.009 | +0.001 | 4, 4, 4 |
| O 11 | 7.986 | 2.644 | −3.042 | 0.006 | −0.002 | 4, 4, 4 |
| O 12 | 4.623 | 6.936 | −2.926 | held |  | 4, 4, 4 |
| O 13 | 5.467 | 0.669 | −2.879 | held |  | 4, 4, 4 |
| O 14 | 2.882 | 1.677 | −2.839 | held |  | 4, 4, 4 |
| O 15 | 7.356 | 5.254 | −2.803 | held |  | 3, 3, 3 |
| O 16 | 4.986 | 3.341 | −2.787 | held |  | 4, 4, 4 |
| O 17 | 3.417 | 9.934 | −2.646 | held |  | 4, 4, 4 |
| O 18 | 6.394 | 9.034 | −2.398 | held |  | 3, 3, 3 |
| O 19 | 1.878 | 4.659 | 2.398 | held |  | 3, 3, 3 |
| O 20 | 4.856 | 3.758 | 2.646 | held |  | 4, 4, 4 |
| O 21 | 3.287 | 10.351 | 2.787 | held |  | 4, 4, 4 |
| O 22 | 8.890 | 8.439 | 2.803 | held |  | 3, 3, 3 |
| O 23 | 2.270 | 1.618 | 2.839 | held |  | 4, 4, 4 |
| O 24 | 7.658 | 2.626 | 2.879 | held |  | 4, 4, 4 |
| O 25 | 3.650 | 6.756 | 2.926 | held |  | 4, 4, 4 |
| O 26 | 5.140 | 0.651 | 3.042 | 0.006 | −0.002 | 4, 4, 4 |
| O 27 | 6.269 | 9.146 | 3.069 | 0.009 | +0.001 | 4, 4, 4 |
| O 28 | 8.577 | 6.206 | 4.770 | 0.044 | +0.043 | 4, 4, 4 |
| O 29 | 6.567 | 4.302 | 4.748 | 0.008 | −0.003 | 4, 4, 4 |
| O 30 | 3.189 | 8.565 | 4.908 | 0.048 | +0.038 | 4, 4, 4 |
| O 31 | 4.039 | 2.375 | 4.891 | 0.066 | −0.024 | 4, 4, 4 |
| O 32 | 1.490 | 3.350 | 4.942 | 0.035 | −0.014 | 4, 4, 4 |
| O 33 | 5.952 | 6.903 | 4.968 | 0.025 | −0.024 | 3, 3, 3 |
| O 34 | 3.578 | 5.102 | 5.127 | 0.164 | +0.119 | 4, 4, 3 |
| O 35 | 6.869 | 1.192 | 5.157 | 0.016 | +0.008 | 4, 4, 4 |
| O 36 | 1.851 | 0.279 | 5.390 | 0.014 | −0.007 | 3, 3, 3 |
| Mg 37 | 5.742 | 6.994 | −4.652 | 0.145 | −0.142 | 5, 4, 4 |
| Mg 38 | 4.439 | 1.711 | −4.507 | 0.018 | +0.007 | 6, 6, 6 |
| Mg 39 | 1.710 | 2.789 | −4.240 | 0.033 | +0.028 | 6, 6, 6 |
| Mg 40 | 6.508 | 3.818 | −4.029 | 0.027 | +0.019 | 6, 6, 6 |
| Mg 41 | 7.265 | 0.826 | −3.910 | 0.014 | +0.013 | 6, 6, 6 |
| Mg 42 | 8.816 | 5.982 | −3.941 | 0.061 | +0.044 | 6, 6, 6 |
| Mg 43 | 3.188 | 8.210 | −3.798 | 0.015 | +0.013 | 6, 6, 6 |
| Mg 44 | 7.964 | 9.251 | −3.587 | 0.008 | +0.004 | 6, 6, 6 |
| Mg 45 | 5.245 | 10.343 | −3.268 | 0.037 | −0.027 | 6, 6, 5 |
| Mg 46 | 3.952 | 5.017 | −3.032 | 0.036 | +0.032 | 5, 5, 5 |
| Mg 47 | 4.320 | 8.675 | 3.032 | 0.036 | +0.032 | 5, 5, 5 |
| Mg 48 | 3.028 | 3.349 | 3.268 | 0.037 | −0.027 | 6, 6, 5 |
| Mg 49 | 8.282 | 4.441 | 3.587 | 0.008 | +0.004 | 6, 6, 6 |
| Mg 50 | 5.084 | 5.483 | 3.798 | 0.015 | +0.013 | 6, 6, 6 |
| Mg 51 | 5.861 | 2.469 | 3.910 | 0.014 | +0.013 | 6, 6, 6 |
| Mg 52 | 7.430 | 7.710 | 3.941 | 0.061 | +0.044 | 6, 6, 6 |
| Mg 53 | 9.738 | 9.875 | 4.029 | 0.027 | +0.019 | 6, 6, 6 |
| Mg 54 | 3.442 | 0.506 | 4.240 | 0.033 | +0.028 | 6, 6, 6 |
| Mg 55 | 0.713 | 1.584 | 4.507 | 0.018 | +0.007 | 6, 6, 6 |
| Mg 56 | 2.531 | 6.698 | 4.652 | 0.145 | −0.142 | 5, 4, 4 |
| S 57 | 5.289 | 3.431 | −8.043 | 0.114 | +0.030 | 3, 2, 2 |
| S 58 | 8.297 | 4.344 | −5.988 | 0.025 | −0.007 | 4, 4, 4 |
| S 59 | 9.363 | 7.676 | −1.799 | held |  | 4, 4, 4 |
| S 60 | 3.865 | 4.970 | −0.218 | held |  | 3, 3, 3 |
| S 61 | 4.408 | 8.722 | 0.218 | held |  | 3, 3, 3 |
| S 62 | 6.884 | 6.016 | 1.799 | held |  | 4, 4, 4 |
| S 63 | 7.949 | 9.348 | 5.988 | 0.025 | −0.007 | 4, 4, 4 |
| S 64 | 10.958 | 10.261 | 8.043 | 0.114 | +0.030 | 3, 2, 2 |
| Sb 65 | 7.151 | 2.420 | −6.898 | 0.095 | +0.057 | 3, 3, 3 |
| Sb 66 | 3.827 | 4.588 | −6.390 | 0.070 | +0.046 | 3, 3, 3 |
| Sb 67 | 5.243 | 10.172 | −6.139 | 0.031 | +0.004 | 3, 3, 3 |
| Sb 68 | 9.165 | 7.996 | −6.022 | 0.037 | +0.002 | 3, 3, 3 |
| Sb 69 | 8.528 | 4.041 | −1.774 | held |  | 3, 3, 3 |
| Sb 70 | 4.433 | 1.842 | −1.659 | held |  | 3, 3, 3 |
| Sb 71 | 5.891 | 7.416 | −1.451 | held |  | 3, 3, 3 |
| Sb 72 | 10.433 | 9.645 | −0.954 | held |  | 3, 3, 3 |
| Sb 73 | 5.814 | 4.047 | 0.954 | held |  | 3, 3, 3 |
| Sb 74 | 2.381 | 6.276 | 1.451 | held |  | 3, 3, 3 |
| Sb 75 | 0.718 | 1.453 | 1.659 | held |  | 3, 3, 3 |
| Sb 76 | 7.718 | 9.652 | 1.774 | held |  | 3, 3, 3 |
| Sb 77 | 7.081 | 5.696 | 6.022 | 0.037 | +0.002 | 3, 3, 3 |
| Sb 78 | 3.029 | 3.520 | 6.139 | 0.031 | +0.003 | 3, 3, 3 |
| Sb 79 | 4.446 | 9.104 | 6.390 | 0.070 | +0.046 | 3, 3, 3 |
| Sb 80 | 5.974 | 0.875 | 6.898 | 0.095 | +0.057 | 3, 3, 3 |

These are the cut slab's bonds that have an atom within 2 Å of the outermost ones, with the same pairs of atoms after relaxing.

| Bond | Count | Mean and range as cut (Å) | Relaxed (Å) |
| --- | --- | --- | --- |
| Sb–O | 12 | 1.967 (1.94 to 2.00) | 1.970 (1.94 to 2.02) |
| Sb–S | 6 | 2.479 (2.39 to 2.59) | 2.439 (2.41 to 2.49) |

The surface stress f is the face's pull on the crystal along it. VASP printed these stresses for the slab's lowest point and then for the crystal, where a negative one is tension. x and y are those of the coordinates above, in which the surface cell's edges are (7.973, 0.000) and (3.121, 10.397) Å.

```
  Direction    XX          YY          ZZ          XY          YZ          ZX
  in kB      -1.19940    -3.10879    -1.40723     0.28260    -0.23550     0.11634

  Direction    XX          YY          ZZ          XY          YZ          ZX
  in kB      -2.53527    -2.40139    -2.38382     0.08935    -0.15469    -0.01884
```

With the slab's cell of 2515.8 Å³, and the 1292.4 Å³ that its atoms fill in the crystal, f = −0.01 (σ_slab V_slab − σ_crystal V_crystal)/2A in N/m. So f_xx = −0.01 × (−1.199 × 2515.8 − (−2.535) × 1292.4)/(2 × 82.90) = −0.02 N/m, and likewise f_yy = 0.28 and f_xy = −0.04. Its principal values are −0.02 and 0.29 N/m. A positive value means that the face would shrink, and each is the mean of the slab's two sides.

At point 1, one step from the lowest, the slab's stress was:

```
  Direction    XX          YY          ZZ          XY          YZ          ZX
  in kB      -1.51912    -3.65720    -1.33472     0.44090    -0.44632     0.10610
```

That step changes a principal value by at most 0.09 N/m.

At the starting geometry the slab's stress and the crystal's on the finer mesh were:

```
  Direction    XX          YY          ZZ          XY          YZ          ZX
  in kB      -1.44130    -3.57462    -1.21305     0.44409    -0.44767     0.10913

  Direction    XX          YY          ZZ          XY          YZ          ZX
  in kB      -2.51879    -2.38876    -2.36950     0.09004    -0.15511    -0.01873
```

There f_xx, f_yy and f_xy are 0.03, 0.37 and −0.06 N/m on the usual mesh, and 0.02, 0.36 and −0.06 on the finer. The largest change of a principal value is 0.01 N/m.

The error bar of this face's principal stresses, in N/m, is 0.089 for the last step and 0.011 for the mesh, which combine as √(0.089² + 0.011²) = 0.090. It leaves out the thickness and the held atoms.

By Tersoff and Hamann's rule, an STM's current follows the density of the states between the Fermi level and the bias, at the tip. The tip is set to follow the density that those states have on average 2.5 Å above the outermost atom, or 8 times their largest near 5 Å if that is more. From VASP's partial densities the program returned:

| States | Window on the slab's zero (eV) | Levels in it | Density followed (e/Å³) | Lowest and highest tip (Å) | Corrugation (Å) |
| --- | --- | --- | --- | --- | --- |
| filled | −1.75 to −1.24 | 26 | 1.46e−05 | −1.21 and 3.27 | 4.48 |
| empty | 1.51 to 2.02 | 17 | 6.52e−06 | 0.34 and 2.86 | 2.52 |

The tip is kept between −2.0 and 5 Å. An image that rests on few levels depends on the k-mesh. A crystal with a gap would have to be doped, or be a thin film on a conductor, to be imaged.

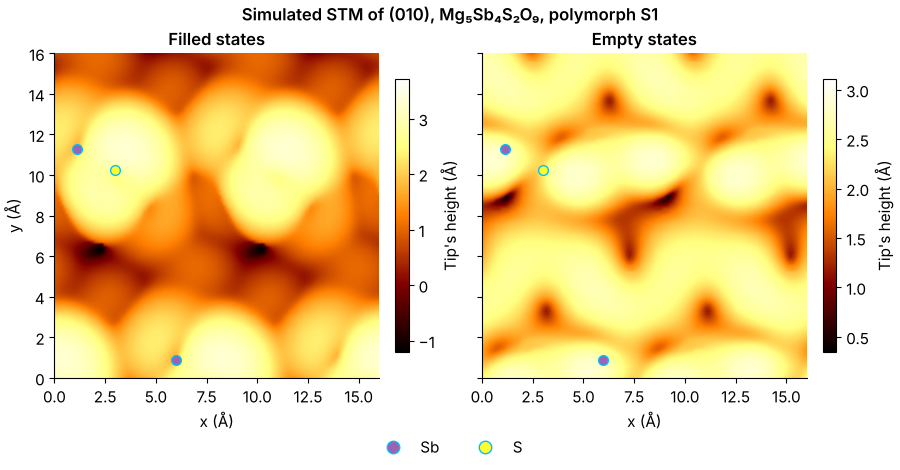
The (010) slab's upper side in a simulated constant-current STM, from its filled and empty states within 0.5 eV of the gap. Heights are from the outermost atom, and the atoms within 1.2 Å of that are marked in the left half.

#### The (100) face

The slab has 80 atoms in 2 repeats of the crystal, and as cut is 14.1 Å thick between its outermost atoms, with 14.3 Å of vacuum. Its surface cell is 8.091 by 10.856 Å at 98.3°, with an area of 86.91 Å², and its k-mesh is 3×2×1. The cut breaks 1 Sb–O bond, 1 Sb–S bond and 7 Mg–O bonds in each surface cell. For speed the projectors are applied in real space, here and in the crystal's run. Its two sides differ, so a dipole correction is applied, and the energy is the mean of the two. The 29 atoms nearest the middle are held.

The crystal itself is calculated first, in a cell with the same surface vectors and a 3×2×3 mesh, so that errors of the mesh cancel. VASP printed:

```
  FREE ENERGIE OF THE ION-ELECTRON SYSTEM (eV)
  ---------------------------------------------------
  free  energy   TOTEN  =      -458.05739246 eV

  energy  without entropy=     -458.05739246  energy(sigma->0) =     -458.05739246

 POSITION                                       TOTAL-FORCE (eV/Angst)
 -----------------------------------------------------------------------------------
      2.15197      6.40195      5.73985         0.008792     -0.002679      0.004465
      3.02359      4.19124      4.48010         0.006723     -0.001145      0.002954
      3.04045      8.95619      1.30097         0.004909      0.004533      0.006067
      2.16786      3.98007      7.06423         0.004904      0.002214     -0.002315
      3.06267      6.73706      2.80861        -0.003921      0.007951     -0.002663
      0.31295      7.15314      3.80914         0.000623     -0.005522     -0.008155
      0.77678      7.21451      0.72412        -0.008004     -0.006391     -0.010562
     -0.18164      7.36285      6.79285        -0.013009     -0.000768      0.001554
      1.40333      4.76108      1.90944        -0.006748     -0.000185     -0.007353
      2.34611      9.07852      3.98463         0.013009      0.000768     -0.001554
      3.72436      3.45960      1.43233         0.006748      0.000185      0.007353
      3.42437     -1.45291      6.96834        -0.000623      0.005522      0.008155
      4.35091      1.00617      2.61765         0.008004      0.006391      0.010562
      1.58535     -0.70172      5.03763        -0.008792      0.002679     -0.004465
      1.56946      1.72017      3.71325        -0.004904     -0.002214      0.002315
      2.06502      1.48362      0.53316         0.003921     -0.007951      0.002663
      0.71373      1.50899      6.29738        -0.006723      0.001145     -0.002954
      0.51439     10.00562      2.04080        -0.004909     -0.004533     -0.006067
      1.08223      8.22068      5.38874        -0.000000      0.000000      0.000000
      1.72073      5.62224      3.80502         0.000355     -0.003960      0.002636
      3.37854      5.44502      1.33467         0.001246     -0.000883      0.002609
      0.75654      5.56214      7.03414         0.002696      0.000200     -0.003927
      1.17902      8.18132      2.36288         0.005449      0.001731      0.005162
      1.86866      2.85012      5.38874        -0.000000      0.000000      0.000000
      2.98078      0.13809      3.74334        -0.002696     -0.000200      0.003927
      3.94868      0.03936      0.97889        -0.005449     -0.001731     -0.005162
      2.01659      0.07800      6.97246        -0.000355      0.003960     -0.002636
      1.74915      2.77567      2.00711        -0.001246      0.000883     -0.002609
     -0.39630      4.27474      4.87541        -0.002565      0.002928      0.000523
      6.06426      5.92555      1.89333         0.000794      0.001288      0.011443
      4.13362      1.42549      5.90207         0.002565     -0.002928     -0.000523
      7.15435      2.29513      1.44844        -0.000794     -0.001288     -0.011443
      3.93992      8.47689      2.97029        -0.016444     -0.009407      0.000663
      0.10583      5.40482      0.52448         0.021998      0.010546      0.023884
     -1.42514      6.34043      4.23597         0.022520      0.001397     -0.014208
      3.56303      5.10374      6.14745        -0.029543     -0.005643     -0.005831
      5.02186      2.81586      2.81729        -0.021998     -0.010546     -0.023884
     -0.38508     10.48492      0.37148         0.016444      0.009407     -0.000663
      0.17429      0.59649      4.63003         0.029543      0.005643      0.005831
      5.16245     -0.64020      6.54151        -0.022520     -0.001397      0.014208
 -----------------------------------------------------------------------------------
    total drift:                               -0.001166     -0.000673     -0.000371
```

Its 40 atoms have −458.0574 eV, or −11.45143 eV each, and its largest force is 0.034 eV/Å. Those leftover forces are taken off the slab's, and the work that they do is added back to its energy, so that only the face moves the atoms.

The slab's point 1:

```
       N       E                     dE             d eps       ncg     rms          rms(c)
DAV:   1    -0.906498826758E+03   -0.90650E+03   -0.78997E-04  4168   0.139E-01    0.779E-02
DAV:   2    -0.906498930565E+03   -0.10381E-03   -0.37221E-04  4248   0.727E-02    0.444E-02
DAV:   3    -0.906499134632E+03   -0.20407E-03   -0.64245E-05  2448   0.631E-02    0.267E-02
DAV:   4    -0.906499510054E+03   -0.37542E-03   -0.35416E-04  3984   0.704E-02    0.190E-02
DAV:   5    -0.906499598358E+03   -0.88304E-04   -0.13679E-05  2496   0.544E-02    0.148E-02
DAV:   6    -0.906499708721E+03   -0.11036E-03   -0.16436E-05  2256   0.430E-02    0.920E-03
DAV:   7    -0.906499797186E+03   -0.88465E-04   -0.20340E-05  2560   0.567E-02    0.662E-03
DAV:   8    -0.906499963208E+03   -0.16602E-03   -0.27429E-04  3728   0.496E-02    0.110E-02
DAV:   9    -0.906499995666E+03   -0.32458E-04   -0.95774E-06  2496   0.422E-02    0.959E-03
DAV:  10    -0.906500018483E+03   -0.22817E-04   -0.18073E-05  2320   0.361E-02
   1 F= -.90650002E+03 E0= -.90650002E+03  d E =-.137610E-26

  FREE ENERGIE OF THE ION-ELECTRON SYSTEM (eV)
  ---------------------------------------------------
  free  energy   TOTEN  =      -906.50001848 eV

  energy  without entropy=     -906.50001848  energy(sigma->0) =     -906.50001848

 dipolmoment           0.000000      0.000000     -0.317380 electrons x Angstroem

 POSITION                                       TOTAL-FORCE (eV/Angst)
 -----------------------------------------------------------------------------------
      2.15845      1.15861      7.20450        -0.016630     -0.027439     -0.011476
      0.52826      6.92038      7.38405        -0.009128     -0.016920     -0.000498
      2.73761      8.92624      8.07132         0.044466     -0.019546      0.032783
      3.87394      3.08961      8.61913         0.034959      0.044945     -0.020986
      1.50611      4.53456      8.79007        -0.012864     -0.024279      0.055410
      0.26141      9.88888      8.83131         0.023130      0.018252      0.114593
      4.47106      0.60822      9.43038         0.011601     -0.045964      0.073154
      2.98716      6.71425      9.60834         0.015176      0.036980      0.012377
      1.66969      1.65828     10.52083        -0.041704     -0.032074      0.061890
      0.26672      7.17001     10.52276         0.030203      0.019496      0.012156
      2.41394      9.05535     10.91394        -0.038978      0.026290      0.051631
      3.05643      4.25905     11.20831         0.006853      0.017353      0.138270
      0.01249     10.03941     11.82615        -0.066170     -0.432230      0.484564
      2.15197      6.40195     12.52837        -0.287543      0.017106      0.260168
      0.71373      1.50899     13.08590         0.165235      0.027944     -0.064111
     -0.18164      7.36285     13.58137        -0.037361      0.024939      0.112674
      1.85152      9.28822     13.75686        -0.035163      0.046980      0.199330
      2.16786      3.98007     13.85275        -0.005310      0.109744     -0.361897
     -0.89820      9.70430     14.75739        -0.039951     -0.125535      0.111294
     -0.61359      4.69407     14.94835         0.207660      0.224997     -0.002441
      1.65008      6.43574     15.52519         0.017489      0.076222      0.414469
      2.33398      0.93915     15.65656        -0.098973     -0.087181     -0.087002
      0.01296      2.24063     16.13367         0.162431     -0.080009      0.101438
     -0.87598      7.48517     16.26503         0.476022     -0.137931      0.474120
      1.38769      9.22685     16.84188         0.126536      0.273747     -0.064485
      1.61605      4.27233     17.01781        -0.000178      0.042132      0.024744
     -1.41070      9.93066     17.96490        -0.012784      0.010929     -0.018118
      7.02455      4.66505     18.02600        -0.030608     -0.054616      0.013632
      1.28761      6.68748     18.42415        -0.044177     -0.018571     -0.003987
      1.55918      1.64664     18.67271         0.021371      0.056717      0.067153
      6.75587      7.44358     19.17768         0.091833     -0.074523     -0.032174
      0.79834      3.94772     19.92762         0.033188     -0.012198     -0.015463
      5.93284      9.55302     20.54005        -0.054510      0.068534      0.033218
      6.22271      4.47624     20.58160        -0.017738     -0.005063      0.003389
      0.42818      6.71613     21.15748         0.064076     -0.046363      0.018500
      0.71307      1.62117     21.25106         0.062738     -0.009634      0.023697
      2.01408     10.69539      7.86322        -0.006136      0.024382     -0.033121
      3.55240      4.94172      9.06087         0.009826     -0.090004     -0.005322
      1.91859      2.53188      8.72026        -0.003690      0.035634     -0.054424
      1.05784      8.02948      8.83651        -0.036945     -0.031776     -0.038850
      2.99962      0.02697     10.62612         0.001563      0.010699     -0.084957
      1.60043      5.66285     10.66587         0.015213     -0.048945     -0.051136
      1.08223      8.22068     12.17726        -0.084301     -0.094559     -0.293761
      1.86866      2.85012     12.17726         0.170017      0.090327     -0.349731
      2.01659      0.07800     13.76098        -0.043585      0.029207     -0.017402
      0.75654      5.56214     13.82266        -0.185433     -0.130192     -0.116668
      0.98545      8.26005     15.20312         0.102397      0.196918     -0.177896
      1.98817      2.92457     15.55889         0.262468     -0.102757     -0.031374
      0.35878      0.25522     16.23133         0.001669      0.131866      0.072074
     -0.21136      5.66087     16.58711        -0.127974     -0.486510     -0.395039
      0.00928      8.40033     17.91196         0.011214     -0.046586      0.019698
      0.28386      3.10333     17.97696        -0.026776      0.004508     -0.004809
     -0.43081      5.58159     19.73047        -0.024461      0.026692     -0.026954
      0.35546      0.37931     19.68727        -0.018037     -0.049408      0.026870
     -0.71666      8.28365     20.91248        -0.011514      0.035558     -0.015175
      7.38828      2.95927     20.91280        -0.059749      0.036666      0.000090
      7.39722      1.79845      8.19203         0.035204     -0.026895     -0.081138
      6.04202      5.53612      8.72984        -0.026022      0.053501      0.034214
     -0.39630      4.27474     11.66393         0.128718      0.116211      0.258094
      4.13362      1.42549     12.69059        -0.029501      0.059022     -0.061913
      4.19112     10.51581     15.67267        -0.035359     -0.034775      0.197550
      4.67389      3.40510     16.11756        -0.064189      0.044727     -0.015674
      6.22388      1.69775     19.12114        -0.032821     -0.011298     -0.030186
      1.29929      9.51881     20.15806         0.023853      0.101965      0.045848
     -0.89881     10.62831      7.39637        -0.024605      0.024356     -0.008705
      0.17743      5.08776      7.39006         0.008926      0.069013     -0.004606
      5.29246      2.32849      9.72037        -0.044985      0.030205      0.043757
      3.80922      8.50814      9.63719        -0.019296     -0.037962     -0.024179
      6.63864      6.31744     10.97537        -0.035402      0.015893     -0.098156
      0.19547      0.60269     11.40622         0.003982      0.022228     -0.111302
      3.56303      5.10374     12.93597         0.188968      0.157920     -0.026581
      3.58960     10.10093     13.33003         0.072932     -0.220912     -0.289524
      6.31547      7.96448     14.59571        -0.023741      0.043084     -0.315165
      6.80638      2.88437     14.74871        -0.800588      0.176245      0.100435
      3.64243      0.32383     17.02978         0.005323     -0.007935     -0.065277
      2.72866      5.85610     17.04968        -0.055996     -0.035177     -0.078653
      5.31813      3.96203     18.82878         0.211460      0.036766      0.002924
      5.31800      8.76705     18.84926        -0.034126      0.017379     -0.038340
      2.16111      2.57906     20.31267        -0.032931     -0.038589     -0.023552
      2.07544      7.25615     20.26675        -0.110770      0.010073     -0.043999
 -----------------------------------------------------------------------------------
    total drift:                                0.009129      0.003470     -0.001153
```

The slab's point 2, which is its lowest:

```
       N       E                     dE             d eps       ncg     rms          rms(c)
DAV:   1    -0.906517627785E+03   -0.90652E+03   -0.11254E-03  5048   0.157E-01    0.386E-02
DAV:   2    -0.906517629442E+03   -0.16570E-05   -0.15948E-04  3312   0.667E-02    0.287E-02
DAV:   3    -0.906517632566E+03   -0.31246E-05   -0.22477E-05  2480   0.634E-02    0.149E-02
DAV:   4    -0.906517656190E+03   -0.23624E-04   -0.10069E-04  2880   0.539E-02    0.888E-03
DAV:   5    -0.906517659417E+03   -0.32272E-05   -0.21644E-05  2256   0.658E-02
   1 F= -.90651766E+03 E0= -.90651766E+03  d E =-.317217E-22

  FREE ENERGIE OF THE ION-ELECTRON SYSTEM (eV)
  ---------------------------------------------------
  free  energy   TOTEN  =      -906.51765942 eV

  energy  without entropy=     -906.51765942  energy(sigma->0) =     -906.51765942

 dipolmoment           0.000000      0.000000     -0.284943 electrons x Angstroem

 POSITION                                       TOTAL-FORCE (eV/Angst)
 -----------------------------------------------------------------------------------
      2.16717      1.14227      7.20139        -0.001751     -0.004163      0.003949
      0.52440      6.93073      7.39040        -0.000245     -0.001256     -0.002654
      2.74449      8.92098      8.07896        -0.002590      0.004755      0.006289
      3.87769      3.08053      8.62285        -0.001791      0.005812     -0.003929
      1.49997      4.53137      8.79747         0.000172     -0.000292      0.000966
      0.27635      9.90094      8.86650        -0.004838     -0.005118     -0.013461
      4.48608      0.59723      9.44253        -0.000178      0.007787      0.002640
      2.99109      6.70606      9.61686        -0.002972      0.008630     -0.001511
      1.66428      1.66122     10.51775        -0.000140     -0.001744      0.005652
      0.26690      7.16994     10.52458         0.004032     -0.006441     -0.003140
      2.41044      9.05308     10.91883         0.016896     -0.001295     -0.004440
      3.05626      4.25550     11.21561         0.004959      0.000764      0.001659
      0.01249     10.03941     11.82615        -0.113518     -0.394427      0.492661
      2.15197      6.40195     12.52837        -0.287316     -0.005567      0.249903
      0.71373      1.50899     13.08590         0.146408      0.004118     -0.128690
     -0.18164      7.36285     13.58137        -0.041392      0.028557      0.124520
      1.85152      9.28822     13.75686        -0.030455      0.050381      0.218215
      2.16786      3.98007     13.85275        -0.010324      0.119296     -0.355102
     -0.89820      9.70430     14.75739        -0.043315     -0.129773      0.108456
     -0.61359      4.69407     14.94835         0.211250      0.233637     -0.000359
      1.65008      6.43574     15.52519        -0.003325      0.076716      0.365754
      2.33398      0.93915     15.65656        -0.099853     -0.085218     -0.105552
      0.01296      2.24063     16.13367         0.170754     -0.083308      0.106658
     -0.87598      7.48517     16.26503         0.462556     -0.145430      0.452652
      1.38769      9.22685     16.84188         0.143839      0.287139     -0.054053
      1.61402      4.27296     17.01950         0.000620      0.009966     -0.009939
     -1.41415      9.93249     17.96184         0.001874     -0.001150      0.000355
      7.03742      4.66207     18.02963        -0.013283     -0.002054     -0.006293
      1.27351      6.69253     18.42143         0.010178     -0.003580     -0.011540
      1.55648      1.64796     18.68224         0.009453     -0.001754     -0.001469
      6.76227      7.44454     19.17253        -0.013801      0.003095     -0.006569
      0.80918      3.94779     19.93128         0.000956     -0.005222     -0.002032
      5.90906      9.55330     20.53477        -0.000236      0.001731      0.002369
      6.23825      4.48926     20.58942        -0.000973     -0.003509     -0.007317
      0.43628      6.72954     21.15677        -0.007154      0.003153      0.007662
      0.71876      1.62091     21.26172         0.005491      0.003489     -0.012072
      2.03540     10.69743      7.86218         0.003290      0.000241     -0.004132
      3.55327      4.92573      9.07872         0.000002      0.001109      0.004332
      1.91262      2.53038      8.70654        -0.001345      0.000957      0.001864
      1.05883      8.03222      8.84435         0.001137     -0.000804      0.001938
      2.98709      0.01728     10.60469        -0.000719     -0.001119      0.006248
      1.59629      5.65616     10.66420         0.001498     -0.006948      0.002369
      1.08223      8.22068     12.17726        -0.098580     -0.104349     -0.262839
      1.86866      2.85012     12.17726         0.159744      0.057326     -0.333450
      2.01659      0.07800     13.76098        -0.050869      0.029501     -0.039919
      0.75654      5.56214     13.82266        -0.188177     -0.125105     -0.119132
      0.98545      8.26005     15.20312         0.104430      0.201075     -0.182111
      1.98817      2.92457     15.55889         0.262353     -0.102707     -0.027629
      0.35878      0.25522     16.23133         0.007855      0.140962      0.070565
     -0.21136      5.66087     16.58711        -0.113566     -0.484213     -0.390477
      0.00791      8.39840     17.90844        -0.006629      0.000797      0.005884
      0.28633      3.09974     17.98015         0.000870     -0.005014      0.006606
     -0.41212      5.58898     19.72698         0.002539      0.001656      0.000636
      0.35321      0.37416     19.69738        -0.000061     -0.001191     -0.000882
     -0.72946      8.29029     20.91061        -0.004381      0.002274      0.000754
      7.39467      2.96633     20.91896         0.004773     -0.002493      0.000786
      7.39714      1.79113      8.16080         0.005507     -0.007136     -0.015419
      6.03121      5.56009      8.72359         0.003547      0.002161      0.002391
     -0.39630      4.27474     11.66393         0.083650      0.153198      0.224904
      4.13362      1.42549     12.69059        -0.024111      0.073848     -0.078816
      4.19112     10.51581     15.67267        -0.023957     -0.040073      0.180160
      4.67389      3.40510     16.11756        -0.071639      0.061915     -0.013567
      6.22229      1.70342     19.12598        -0.003439      0.006022     -0.002367
      1.27820      9.55569     20.17377         0.012795     -0.004949     -0.003722
     -0.88869     10.61346      7.41397         0.011789      0.010054      0.010468
      0.17311      5.09921      7.39456         0.014533      0.015104      0.013667
      5.29551      2.32255      9.72967        -0.016178     -0.022413     -0.012225
      3.81048      8.49965      9.64787        -0.017420     -0.016100      0.005926
      6.63435      6.32028     10.96982         0.023559      0.010121     -0.025088
      0.19582      0.60368     11.40129         0.031428      0.010064      0.010898
      3.56303      5.10374     12.93597         0.189711      0.192922      0.057167
      3.58960     10.10093     13.33003         0.051484     -0.216216     -0.306300
      6.31547      7.96448     14.59571        -0.014734      0.044606     -0.325817
      6.80638      2.88437     14.74871        -0.810512      0.180355      0.111722
      3.64598      0.32476     17.02570        -0.030183     -0.016990     -0.030326
      2.72802      5.85236     17.04450        -0.018375     -0.002721      0.000934
      5.33759      3.97459     18.84021         0.026700     -0.004814      0.000748
      5.31448      8.76391     18.83583         0.019174     -0.000369      0.015974
      2.16671      2.57367     20.31825        -0.029852     -0.003577      0.001769
      2.06614      7.29114     20.25254        -0.007625      0.005305      0.015270
 -----------------------------------------------------------------------------------
    total drift:                                0.009505     -0.021681     -0.006876
```

The whole job in r²SCAN+rVV10, with the crystal's run, took 65 minutes on a machine with 16 CPU cores. For each point the relaxation's driver returned the following. Its force is the largest on a free atom, after the crystal's are taken off.

| Point | Energy (eV) | Work added back (eV) | Largest force (eV/Å) | Surface energy (J/m²) | Expected further fall (J/m²) | Electronic cycles |
| --- | --- | --- | --- | --- | --- | --- |
| 1 | −906.5000 | 0.0025 | 0.198 | 0.8865 | 0.0016 | 10 |
| 2 | −906.5177 | 0.0026 | 0.016 | 0.8849 | 0.0000 | 5 |

At the lowest point, γ = (E_slab + W − N e_crystal)/2A = (−906.5177 + (0.0026) − 80 × (−11.45143))/(2 × 86.91) = 0.05523 eV/Å², or 0.885 J/m². PET-MAD gave 0.897. The largest force on a held atom is 0.84 eV/Å. The relaxation ends here, since the forces on free atoms are under 0.04 eV/Å.

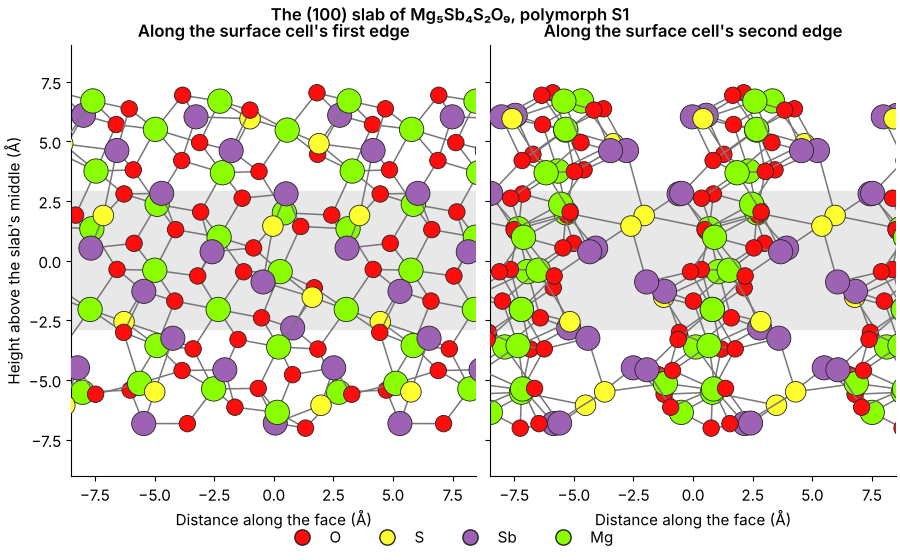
The (100) slab at its lowest point in DFT, seen edge on from two directions, with vacuum above and below. The grey band spans the atoms that were held where the crystal has them.

To test the thickness, the same cut is relaxed in PET-MAD with more repeats and a deeper skin of free atoms, in the cut's own symmetry. It returned:

| Atoms | Thickness (Å) | Energy (eV) | Crystal's energy per atom (eV) | γ (J/m²) |
| --- | --- | --- | --- | --- |
| 80 | 14.13 | −499.9966 | −6.371581 | 0.8969 |
| 120 | 21.56 | −755.1237 | −6.371581 | 0.8726 |

Once relaxed it has O and Mg outermost on top and O and Sb below. The atom that moved most is Mg 38, by 1.10 Å. The atoms are numbered in the order of VASP's output. In the table x and y lie in the face and z is the height above the slab's middle, all in Å. The move is from the atom's place in the crystal, and a positive outward move is away from the middle. Neighbours are counted out to the bonds' cutoffs.

| Atom | x | y | z | Move | Outward | Neighbours in the crystal, as cut and relaxed |
| --- | --- | --- | --- | --- | --- | --- |
| O 1 | 2.167 | 1.142 | −7.023 | 0.376 | +0.120 | 4, 3, 3 |
| O 2 | 0.524 | 6.931 | −6.834 | 0.399 | +0.122 | 3, 2, 2 |
| O 3 | 2.744 | 8.921 | −6.145 | 0.298 | +0.011 | 4, 3, 3 |
| O 4 | 3.878 | 3.081 | −5.601 | 0.573 | −0.402 | 4, 3, 3 |
| O 5 | 1.500 | 4.531 | −5.427 | 0.268 | −0.100 | 4, 4, 4 |
| O 6 | 0.276 | 9.901 | −5.358 | 0.263 | −0.037 | 4, 4, 4 |
| O 7 | 4.486 | 0.597 | −4.782 | 0.432 | −0.036 | 3, 3, 3 |
| O 8 | 2.991 | 6.706 | −4.607 | 0.080 | −0.020 | 4, 4, 4 |
| O 9 | 1.664 | 1.661 | −3.706 | 0.113 | −0.016 | 4, 4, 4 |
| O 10 | 0.267 | 7.170 | −3.700 | 0.088 | +0.073 | 4, 4, 4 |
| O 11 | 2.410 | 9.053 | −3.305 | 0.161 | −0.146 | 4, 4, 3 |
| O 12 | 3.056 | 4.255 | −3.009 | 0.089 | +0.053 | 3, 3, 4 |
| O 13 | 0.012 | 10.039 | −2.398 | held |  | 4, 4, 4 |
| O 14 | 2.152 | 6.402 | −1.696 | held |  | 4, 4, 4 |
| O 15 | 0.714 | 1.509 | −1.138 | held |  | 3, 3, 3 |
| O 16 | −0.182 | 7.363 | −0.643 | held |  | 4, 4, 4 |
| O 17 | 1.852 | 9.288 | −0.467 | held |  | 4, 4, 4 |
| O 18 | 2.168 | 3.980 | −0.371 | held |  | 4, 4, 4 |
| O 19 | −0.898 | 9.704 | 0.533 | held |  | 4, 4, 4 |
| O 20 | −0.614 | 4.694 | 0.724 | held |  | 3, 3, 3 |
| O 21 | 1.650 | 6.436 | 1.301 | held |  | 4, 4, 4 |
| O 22 | 2.334 | 0.939 | 1.432 | held |  | 4, 4, 4 |
| O 23 | 0.013 | 2.241 | 1.909 | held |  | 4, 4, 4 |
| O 24 | −0.876 | 7.485 | 2.041 | held |  | 4, 4, 4 |
| O 25 | 1.388 | 9.227 | 2.618 | held |  | 3, 3, 3 |
| O 26 | 1.614 | 4.273 | 2.795 | 0.082 | −0.013 | 4, 4, 4 |
| O 27 | −1.414 | 9.932 | 3.738 | 0.033 | +0.024 | 4, 4, 4 |
| O 28 | 7.037 | 4.662 | 3.805 | 0.038 | −0.004 | 4, 4, 4 |
| O 29 | 1.274 | 6.693 | 4.197 | 0.405 | +0.213 | 4, 4, 4 |
| O 30 | 1.556 | 1.648 | 4.458 | 0.083 | −0.022 | 3, 3, 3 |
| O 31 | 6.762 | 7.445 | 4.948 | 0.126 | −0.089 | 4, 4, 4 |
| O 32 | 0.809 | 3.948 | 5.707 | 0.088 | −0.033 | 4, 4, 4 |
| O 33 | 5.909 | 9.553 | 6.311 | 0.189 | +0.013 | 3, 3, 3 |
| O 34 | 6.238 | 4.489 | 6.365 | 0.622 | −0.428 | 4, 2, 3 |
| O 35 | 0.436 | 6.730 | 6.933 | 0.058 | −0.036 | 4, 3, 3 |
| O 36 | 0.719 | 1.621 | 7.037 | 0.174 | −0.027 | 4, 3, 3 |
| Mg 37 | 3.608 | −0.044 | −6.362 | 0.363 | −0.095 | 6, 4, 4 |
| Mg 38 | 3.553 | 4.926 | −5.146 | 1.101 | −0.956 | 5, 4, 5 |
| Mg 39 | 1.913 | 2.530 | −5.518 | 0.308 | +0.089 | 5, 5, 5 |
| Mg 40 | 1.059 | 8.032 | −5.380 | 0.362 | +0.307 | 6, 6, 5 |
| Mg 41 | 2.987 | 0.017 | −3.620 | 0.141 | −0.073 | 6, 6, 6 |
| Mg 42 | 1.596 | 5.656 | −3.560 | 0.147 | −0.071 | 6, 6, 6 |
| Mg 43 | 1.082 | 8.221 | −2.047 | held |  | 6, 6, 6 |
| Mg 44 | 1.869 | 2.850 | −2.047 | held |  | 6, 6, 6 |
| Mg 45 | 2.017 | 0.078 | −0.463 | held |  | 6, 6, 6 |
| Mg 46 | 0.757 | 5.562 | −0.402 | held |  | 6, 6, 6 |
| Mg 47 | 0.985 | 8.260 | 0.979 | held |  | 6, 6, 6 |
| Mg 48 | 1.988 | 2.925 | 1.335 | held |  | 5, 5, 5 |
| Mg 49 | 0.359 | 0.255 | 2.007 | held |  | 5, 5, 5 |
| Mg 50 | −0.211 | 5.661 | 2.363 | held |  | 6, 6, 5 |
| Mg 51 | 0.008 | 8.398 | 3.684 | 0.072 | −0.059 | 6, 6, 6 |
| Mg 52 | 0.286 | 3.100 | 3.756 | 0.066 | −0.049 | 6, 6, 6 |
| Mg 53 | −0.412 | 5.589 | 5.503 | 0.190 | +0.114 | 6, 6, 6 |
| Mg 54 | 0.353 | 0.374 | 5.473 | 0.157 | +0.084 | 6, 6, 6 |
| Mg 55 | −0.729 | 8.290 | 6.686 | 0.359 | −0.286 | 6, 4, 4 |
| Mg 56 | 7.395 | 2.966 | 6.695 | 0.353 | −0.339 | 6, 4, 4 |
| S 57 | 7.397 | 1.791 | −6.063 | 0.565 | +0.076 | 3, 2, 3 |
| S 58 | 6.031 | 5.560 | −5.501 | 0.369 | −0.042 | 3, 3, 3 |
| S 59 | −0.396 | 4.275 | −2.560 | held |  | 4, 4, 4 |
| S 60 | 4.134 | 1.425 | −1.534 | held |  | 4, 4, 4 |
| S 61 | 4.191 | 10.516 | 1.448 | held |  | 3, 3, 3 |
| S 62 | 4.674 | 3.405 | 1.893 | held |  | 3, 3, 3 |
| S 63 | 6.222 | 1.703 | 4.902 | 0.100 | +0.026 | 4, 4, 4 |
| S 64 | 1.278 | 9.556 | 5.950 | 0.149 | +0.047 | 4, 4, 4 |
| Sb 65 | −0.889 | 10.613 | −6.810 | 0.578 | −0.254 | 3, 2, 3 |
| Sb 66 | 0.173 | 5.099 | −6.830 | 0.323 | −0.082 | 3, 3, 3 |
| Sb 67 | 5.296 | 2.323 | −4.495 | 0.578 | −0.124 | 3, 3, 3 |
| Sb 68 | 3.810 | 8.500 | −4.576 | 0.172 | +0.111 | 3, 3, 3 |
| Sb 69 | 6.634 | 6.320 | −3.254 | 0.066 | +0.055 | 3, 3, 3 |
| Sb 70 | 0.196 | 0.604 | −2.823 | 0.029 | +0.017 | 3, 3, 3 |
| Sb 71 | 3.563 | 5.104 | −1.288 | held |  | 3, 3, 3 |
| Sb 72 | 3.590 | 10.101 | −0.894 | held |  | 3, 3, 3 |
| Sb 73 | 6.315 | 7.964 | 0.371 | held |  | 3, 3, 3 |
| Sb 74 | 6.806 | 2.884 | 0.524 | held |  | 3, 3, 3 |
| Sb 75 | 3.646 | 0.325 | 2.801 | 0.036 | −0.016 | 3, 3, 3 |
| Sb 76 | 2.728 | 5.852 | 2.820 | 0.255 | −0.150 | 3, 3, 3 |
| Sb 77 | 5.338 | 3.975 | 4.616 | 0.415 | +0.380 | 3, 3, 4 |
| Sb 78 | 5.314 | 8.764 | 4.612 | 0.058 | −0.018 | 3, 3, 3 |
| Sb 79 | 2.167 | 2.574 | 6.094 | 0.055 | −0.053 | 3, 3, 3 |
| Sb 80 | 2.066 | 7.291 | 6.028 | 0.604 | −0.513 | 3, 2, 3 |

These are the cut slab's bonds that have an atom within 2 Å of the outermost ones, with the same pairs of atoms after relaxing.

| Bond | Count | Mean and range as cut (Å) | Relaxed (Å) |
| --- | --- | --- | --- |
| Mg–O | 36 | 2.089 (1.94 to 2.42) | 2.075 (1.90 to 2.68) |
| Sb–O | 11 | 1.973 (1.94 to 2.01) | 1.960 (1.86 to 2.01) |
| Mg–S | 7 | 2.754 (2.72 to 2.78) | 2.685 (2.48 to 2.98) |
| Sb–S | 4 | 2.506 (2.39 to 2.59) | 2.540 (2.40 to 2.68) |

No surface stress is taken from this slab, since a held atom is under more than 0.5 eV/Å or has lost a neighbour.

By Tersoff and Hamann's rule, an STM's current follows the density of the states between the Fermi level and the bias, at the tip. The tip is set to follow the density that those states have on average 2.5 Å above the outermost atom, or 8 times their largest near 5 Å if that is more. From VASP's partial densities the program returned:

| States | Window on the slab's zero (eV) | Levels in it | Density followed (e/Å³) | Lowest and highest tip (Å) | Corrugation (Å) |
| --- | --- | --- | --- | --- | --- |
| filled | −1.25 to −0.74 | 12 | 4.21e−06 | −0.10 and 2.94 | at least 3.04 |
| empty | 1.58 to 2.09 | 21 | 1.55e−04 | −0.46 and 3.16 | at least 3.62 |

The tip is kept between −2.0 and 5 Å. An image that rests on few levels depends on the k-mesh. A crystal with a gap would have to be doped, or be a thin film on a conductor, to be imaged.

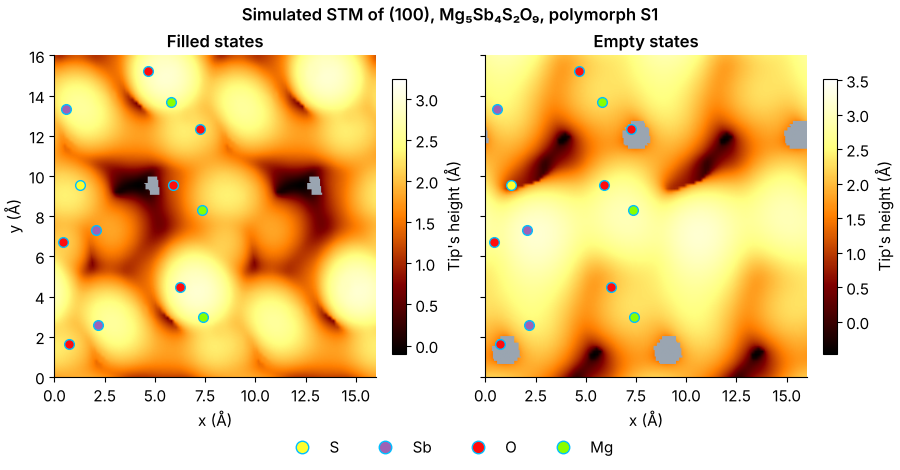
The (100) slab's upper side in a simulated constant-current STM, from its filled and empty states within 0.5 eV of the gap. Heights are from the outermost atom, and the atoms within 1.2 Å of that are marked in the left half. In the grey areas the tip came within 1.5 Å of an atom, or within 0.15 Å of its lowest allowed height, before it reached that current, and gaps of under about 1 Å between such areas are grey too.

#### The (1 0 −2) face

The slab has 80 atoms in 2 repeats of the crystal, and as cut is 12.0 Å thick between its outermost atoms, with 14.3 Å of vacuum. Its surface cell is 8.091 by 16.359 Å at 76.8°, with an area of 128.86 Å², and its k-mesh is 3×1×1. The cut breaks 4 Mg–S bonds and 12 Mg–O bonds in each surface cell. For speed the projectors are applied in real space, here and in the crystal's run. A symmetry turns one side into the other, so the slab has no dipole. The 38 atoms nearest the middle are held.

The crystal itself is calculated first, in a cell with the same surface vectors and a 3×1×4 mesh, so that errors of the mesh cancel. VASP printed:

```
  FREE ENERGIE OF THE ION-ELECTRON SYSTEM (eV)
  ---------------------------------------------------
  free  energy   TOTEN  =      -458.05717675 eV

  energy  without entropy=     -458.05717675  energy(sigma->0) =     -458.05717675

 POSITION                                       TOTAL-FORCE (eV/Angst)
 -----------------------------------------------------------------------------------
      3.72482      5.71795      4.33132         0.009660      0.000760      0.004782
      9.72414     13.63582      0.92990         0.007235      0.002324      0.002438
      4.61330      2.48731      0.35756         0.002770      0.008135     -0.001595
      8.86840     15.97319      2.05198         0.004908     -0.001774     -0.003953
      8.37284     19.02728      2.96928        -0.003323     -0.000408     -0.008446
      1.88580      4.18400      2.93887         0.000792     -0.009613      0.004051
      6.08695     17.25176      1.77740        -0.008272     -0.011551      0.002629
      1.39121      7.04511      3.81095        -0.013947      0.001666      0.001035
      6.71350     17.48045      4.49255        -0.007639     -0.007056     -0.003412
      3.91896      5.03698      1.20385         0.013947     -0.001666     -0.001035
      2.33398     10.52809      0.52225         0.007639      0.007056      0.003412
      3.42437      7.89809      2.07593        -0.000792      0.009613     -0.004051
      2.96054     10.75678      3.23740         0.008272      0.011551     -0.002629
      1.58535      6.36414      0.68348        -0.009660     -0.000760     -0.004782
      8.27000     12.03535      2.96282        -0.004908      0.001774      0.003953
      8.76556      8.98126      2.04552         0.003323      0.000408      0.008446
      7.41427     14.37272      4.08489        -0.007235     -0.002324     -0.002438
      0.69687      9.59478      4.65724        -0.002770     -0.008135      0.001595
      2.65508      6.04104      2.50740        -0.000000      0.000000      0.000000
      7.03090     19.55868      4.36689        -0.000126      0.002688      0.004341
      8.68871     17.18854      3.64820         0.001466      0.001898      0.001787
      7.45708     16.51133      0.56393         0.001963     -0.002904     -0.001512
      2.75187      3.20154      1.46117         0.007132      0.006042     -0.001242
      8.56920     14.00427      2.50740        -0.000000      0.000000      0.000000
      1.59040     11.49720      4.45086        -0.001963      0.002904      0.001512
      2.55830      8.88055      3.55363        -0.007132     -0.006042      0.001242
      2.01659      8.44986      0.64791         0.000126     -0.002688     -0.004341
      8.44969     10.82000      1.36660        -0.001466     -0.001898     -0.001787
      6.30424     14.03483      0.99342        -0.003555      0.001653     -0.000990
      3.28351     17.88218      3.39945         0.000255      0.012278      0.004414
      2.74325     13.97371      4.02138         0.003555     -0.001653      0.000990
      5.76397     10.12635      1.61535        -0.000255     -0.012278     -0.004414
      5.51277      3.87450      1.40258        -0.015703     -0.002961      0.008701
      5.41600     16.41763      3.39576         0.021545      0.027064     -0.001976
      3.88503     20.21812      3.85050         0.025282     -0.014237     -0.006633
     10.26357     15.51931      0.67461        -0.030221     -0.007167      0.002978
      3.63148     11.59090      1.61904        -0.021545     -0.027064      0.001976
      7.88832      8.20759      3.61222         0.015703      0.002961     -0.008701
      6.87483     12.48922      4.34019         0.030221      0.007167     -0.002978
      5.16245      7.79041      1.16430        -0.025282      0.014237      0.006633
 -----------------------------------------------------------------------------------
    total drift:                                0.000119      0.001188     -0.000516
```

Its 40 atoms have −458.0572 eV, or −11.45143 eV each, and its largest force is 0.035 eV/Å. Those leftover forces are taken off the slab's, and the work that they do is added back to its energy, so that only the face moves the atoms.

The slab's point 1:

```
       N       E                     dE             d eps       ncg     rms          rms(c)
DAV:   1    -0.902232291196E+03   -0.90223E+03   -0.18681E+01  2704   0.283E+01    0.542E+00
DAV:   2    -0.901988604491E+03    0.24369E+00   -0.36995E+00  2688   0.127E+01    0.440E+00
DAV:   3    -0.901575231282E+03    0.41337E+00   -0.80325E-01  2816   0.783E+00    0.250E+00
DAV:   4    -0.901557865935E+03    0.17365E-01   -0.44386E-01  2816   0.286E+00    0.184E+00
DAV:   5    -0.901538868842E+03    0.18997E-01   -0.99620E-02  2776   0.311E+00    0.862E-01
DAV:   6    -0.901531183255E+03    0.76856E-02   -0.48800E-02  2880   0.155E+00    0.458E-01
DAV:   7    -0.901530644714E+03    0.53854E-03   -0.61522E-03  2728   0.451E-01    0.421E-01
DAV:   8    -0.901529752644E+03    0.89207E-03   -0.22129E-03  2704   0.386E-01    0.330E-01
DAV:   9    -0.901529000363E+03    0.75228E-03   -0.51750E-03  2768   0.485E-01    0.161E-01
DAV:  10    -0.901528959258E+03    0.41104E-04   -0.12005E-03  2600   0.261E-01    0.968E-02
DAV:  11    -0.901529428203E+03   -0.46894E-03   -0.14518E-03  2304   0.186E-01    0.739E-02
DAV:  12    -0.901530087638E+03   -0.65944E-03   -0.61212E-04  2256   0.239E-01    0.552E-02
DAV:  13    -0.901531063058E+03   -0.97542E-03   -0.62356E-04  2136   0.138E-01    0.731E-02
DAV:  14    -0.901532149401E+03   -0.10863E-02   -0.78387E-04  2120   0.196E-01    0.304E-02
DAV:  15    -0.901532483199E+03   -0.33380E-03   -0.61805E-04  2376   0.106E-01    0.480E-02
DAV:  16    -0.901532958810E+03   -0.47561E-03   -0.87674E-05  1368   0.471E-02    0.442E-02
DAV:  17    -0.901533381695E+03   -0.42288E-03   -0.22667E-04  1736   0.722E-02    0.230E-02
DAV:  18    -0.901533478246E+03   -0.96551E-04   -0.42228E-05  1296   0.621E-02    0.129E-02
DAV:  19    -0.901533581630E+03   -0.10338E-03   -0.16019E-04  1472   0.584E-02    0.950E-03
DAV:  20    -0.901533633024E+03   -0.51394E-04   -0.21346E-05  1264   0.500E-02    0.967E-03
DAV:  21    -0.901533658885E+03   -0.25861E-04   -0.42959E-05  1288   0.413E-02    0.628E-03
DAV:  22    -0.901533670695E+03   -0.11810E-04   -0.13747E-05  1248   0.438E-02
   1 F= -.90153367E+03 E0= -.90153367E+03  d E =-.242937E-12

  FREE ENERGIE OF THE ION-ELECTRON SYSTEM (eV)
  ---------------------------------------------------
  free  energy   TOTEN  =      -901.53367069 eV

  energy  without entropy=     -901.53367069  energy(sigma->0) =     -901.53367069

 POSITION                                       TOTAL-FORCE (eV/Angst)
 -----------------------------------------------------------------------------------
      3.52475      5.57741      7.63769         0.164352     -0.027724      0.066851
      2.94484      8.65100      8.47231         0.064237      0.089290      0.053376
      4.92500      0.85792      8.77732         0.119437      0.136769      0.075317
      4.80611      3.58440      9.35472         0.016141     -0.049070      0.006029
     10.46859     11.06214      9.41236         0.037354      0.050158     -0.028779
      9.06937      7.29004      9.87430        -0.028732     -0.019207      0.043575
      7.43987     14.88941     10.15767        -0.016682     -0.051635     -0.010404
      3.79805      6.04576     10.24283         0.038749     -0.030175      0.120985
     10.13479     13.94282     10.19780        -0.003932     -0.002046      0.025130
      8.58634     10.22504     11.09229        -0.208130      0.091029     -0.130599
      3.14231      2.14995     11.11624        -0.319598      0.285338      0.381236
      3.24515      9.14187     11.12270         0.037856     -0.065666     -0.168799
      5.92376      0.87138     11.39082        -0.237599      0.797965     -0.488376
      8.09175     13.08616     11.96437         0.408599     -0.436718      0.027881
      2.28658      4.48732     12.23832        -0.002341     -0.070303     -0.222722
     10.42537     11.75900     12.48474         0.221721     -0.112337      0.627219
      9.67673      7.59504     12.64597        -0.158431     -0.083883     -0.204550
      7.39741     15.63583     12.81066         0.034388      0.129443     -0.285688
      9.92347     14.56940     13.52578        -0.034388     -0.129443      0.285688
      3.90683      6.68373     13.69047         0.158431      0.083883      0.204550
      3.15820      2.51978     13.85170        -0.221721      0.112337     -0.627219
      3.20607      9.79146     14.09812         0.002341      0.070303      0.222722
      5.49181      1.19262     14.37207        -0.408599      0.436718     -0.027881
      7.65980     13.40740     14.94562         0.237599     -0.797965      0.488376
      2.24750      5.13690     15.21374        -0.037856      0.065666      0.168799
     10.44125     12.12883     15.22019         0.319598     -0.285338     -0.381236
      4.99722      4.05374     15.24415         0.208130     -0.091029      0.130599
      3.44878      0.33596     16.13864         0.003932      0.002046     -0.025130
      9.78552      8.23301     16.09361        -0.038749      0.030175     -0.120985
      9.88101     15.31582     16.17877         0.016682      0.051635      0.010404
      4.51419      6.98874     16.46213         0.028732      0.019207     -0.043575
      3.11497      3.21664     16.92408        -0.037354     -0.050158      0.028779
      8.77745     10.69438     16.98172        -0.016141      0.049070     -0.006029
      8.65856     13.42086     17.55912        -0.119437     -0.136769     -0.075317
      2.54780      5.62778     17.86413        -0.064237     -0.089290     -0.053376
     10.05882      8.70137     18.69875        -0.164352      0.027724     -0.066851
      2.56213      6.78960      8.78053         0.003718     -0.041357     -0.098607
      8.95176     14.85581      8.83443         0.115461     -0.016971     -0.097954
      3.15901      0.80205      9.67197        -0.059553      0.020671      0.031011
      9.51069      9.22383      9.67873         0.002629     -0.005712     -0.053823
      3.59152      4.12244     10.78528        -0.038043      0.045679     -0.083036
      9.53485     12.11186     10.77659         0.025030     -0.006895      0.002286
      9.25885     14.92159     11.70705         0.197678     -0.011186     -0.154657
      3.56102      7.30313     11.80162         0.193322      0.045407     -0.149505
      9.99412      9.67327     12.52031         0.152839     -0.104303     -0.128456
      4.55363      1.61180     12.60429         0.215922     -0.273568      0.079094
      9.02993     12.66698     13.73215        -0.215922      0.273568     -0.079094
      3.58944      4.60550     13.81613        -0.152839      0.104303      0.128456
      1.93163      6.97564     14.53482        -0.193322     -0.045407      0.149505
      8.06203     15.28363     14.62939        -0.197678      0.011186      0.154657
      9.99204     10.15634     15.55116         0.038043     -0.045679      0.083036
      4.04871      2.16692     15.55985        -0.025030      0.006895     -0.002286
      4.07287      5.05495     16.65771        -0.002629      0.005712      0.053823
     10.42456     13.47673     16.66447         0.059553     -0.020671     -0.031011
      8.36912     15.34942     17.50201        -0.115461      0.016971      0.097954
      2.93051      7.48918     17.55591        -0.003718      0.041357      0.098607
     10.57178     14.26460      7.14635         0.056510     -0.048168      0.030247
      0.73413      0.23244      9.76905        -0.011389      0.016464     -0.010825
      6.24674      7.99678     11.55287         0.273157     -0.065558      0.051178
      5.70647      4.08831     12.17480         0.287325      0.003664      0.317828
      7.87709     10.19047     14.16164        -0.287325     -0.003664     -0.317828
      7.33682      6.28200     14.78357        -0.273157      0.065558     -0.051178
      4.75852     14.04634     16.56739         0.011389     -0.016464      0.010825
      3.01178      0.01417     19.19008        -0.056510      0.048168     -0.030247
      5.08845      5.44264      8.69728        -0.159016      0.035365     -0.124537
      3.75740     13.87924      9.09056        -0.170920      0.073144     -0.088788
      3.99038      9.97383      9.44830        -0.203102     -0.121342     -0.026981
      6.26668      1.91901      9.72606        -0.138786     -0.003851     -0.027677
      8.37923      6.53223     11.54918        -0.119043      0.238797     -0.066697
      6.49794     14.24863     11.76564        -0.419609     -0.333408     -0.247790
      6.84826     10.33272     12.00392        -0.163185      0.036072     -0.094130
      1.74714      2.60382     12.49361        -0.277286     -0.206572      0.076934
      3.74551     11.67496     13.84283         0.277286      0.206572     -0.076934
      6.73530      3.94606     14.33252         0.163185     -0.036072      0.094130
      7.08562      0.03014     14.57080         0.419609      0.333408      0.247790
      5.20433      7.74655     14.78726         0.119043     -0.238797      0.066697
      7.31688     12.35977     16.61038         0.138786      0.003851      0.027677
      1.50227      4.30494     16.88814         0.203102      0.121342      0.026981
      1.73525      0.39954     17.24587         0.170920     -0.073144      0.088788
      8.49511      8.83613     17.63915         0.159016     -0.035365      0.124537
 -----------------------------------------------------------------------------------
    total drift:                                0.000392     -0.000019     -0.000415
```

The slab's point 2, which is its lowest:

```
       N       E                     dE             d eps       ncg     rms          rms(c)
DAV:   1    -0.901094731502E+03   -0.90109E+03   -0.12217E+02  2680   0.352E+01    0.190E+00
DAV:   2    -0.901510947569E+03   -0.41622E+00   -0.46912E+00  2584   0.103E+01    0.781E-01
DAV:   3    -0.901557659562E+03   -0.46712E-01   -0.47607E-01  2672   0.250E+00    0.757E-01
DAV:   4    -0.901558088335E+03   -0.42877E-03   -0.36560E-02  2672   0.796E-01    0.650E-01
DAV:   5    -0.901554853919E+03    0.32344E-02   -0.22847E-02  2640   0.800E-01    0.232E-01
DAV:   6    -0.901557832231E+03   -0.29783E-02   -0.14202E-02  2616   0.470E-01    0.218E-01
DAV:   7    -0.901557111182E+03    0.72105E-03   -0.28106E-03  2584   0.350E-01    0.134E-01
DAV:   8    -0.901557162310E+03   -0.51127E-04   -0.51036E-04  2256   0.106E-01    0.999E-02
DAV:   9    -0.901557084412E+03    0.77897E-04   -0.36367E-04  1720   0.968E-02    0.546E-02
DAV:  10    -0.901557190261E+03   -0.10585E-03   -0.50252E-04  2208   0.900E-02    0.167E-02
DAV:  11    -0.901557215666E+03   -0.25405E-04   -0.38792E-05  1264   0.610E-02    0.147E-02
DAV:  12    -0.901557272897E+03   -0.57230E-04   -0.18958E-05  1200   0.553E-02    0.950E-03
DAV:  13    -0.901557330437E+03   -0.57540E-04   -0.18927E-05  1248   0.514E-02    0.559E-03
DAV:  14    -0.901557361433E+03   -0.30996E-04   -0.23278E-05  1232   0.523E-02    0.514E-03
DAV:  15    -0.901557380602E+03   -0.19170E-04   -0.13063E-05  1176   0.427E-02
   1 F= -.90155738E+03 E0= -.90155738E+03  d E =-.497795E-29

  FREE ENERGIE OF THE ION-ELECTRON SYSTEM (eV)
  ---------------------------------------------------
  free  energy   TOTEN  =      -901.55738060 eV

  energy  without entropy=     -901.55738060  energy(sigma->0) =     -901.55738060

 POSITION                                       TOTAL-FORCE (eV/Angst)
 -----------------------------------------------------------------------------------
      3.54428      5.59166      7.62685         0.026924      0.006664      0.015162
      2.91451      8.65071      8.46346        -0.002407      0.010921      0.002455
      4.92635      0.87725      8.79011         0.008735      0.010358      0.002238
      4.79541      3.59362      9.34676         0.004495      0.000998     -0.000013
     10.44793     11.06383      9.39800         0.002760      0.008642     -0.005818
      9.06059      7.28493      9.86984        -0.006909     -0.012667      0.003660
      7.42688     14.88564     10.14680         0.000186     -0.007001     -0.001372
      3.79337      6.04803     10.24539         0.008053      0.000475     -0.003187
     10.12773     13.94832     10.19069        -0.003019      0.017968     -0.014994
      8.58634     10.22504     11.09229        -0.227643      0.081753     -0.128516
      3.14231      2.14995     11.11624        -0.336680      0.297784      0.369902
      3.24515      9.14187     11.12270         0.010124     -0.055044     -0.201634
      5.92376      0.87138     11.39082        -0.249127      0.798146     -0.427877
      8.09175     13.08616     11.96437         0.388509     -0.398298      0.007810
      2.28658      4.48732     12.23832        -0.015114     -0.078102     -0.229908
     10.42537     11.75900     12.48474         0.214704     -0.099313      0.597069
      9.67673      7.59504     12.64597        -0.157601     -0.084805     -0.212509
      7.39741     15.63583     12.81066         0.038010      0.128767     -0.304724
      9.92347     14.56940     13.52578        -0.038010     -0.128767      0.304724
      3.90683      6.68373     13.69047         0.157601      0.084805      0.212509
      3.15820      2.51978     13.85170        -0.214704      0.099313     -0.597069
      3.20607      9.79146     14.09812         0.015114      0.078102      0.229908
      5.49181      1.19262     14.37207        -0.388509      0.398298     -0.007810
      7.65980     13.40740     14.94562         0.249127     -0.798146      0.427877
      2.24750      5.13690     15.21374        -0.010124      0.055044      0.201634
     10.44125     12.12883     15.22019         0.336680     -0.297784     -0.369902
      4.99722      4.05374     15.24415         0.227643     -0.081753      0.128516
      3.45584      0.33046     16.14574         0.003019     -0.017968      0.014994
      9.79019      8.23075     16.09105        -0.008053     -0.000475      0.003187
      9.89400     15.31958     16.18964        -0.000186      0.007001      0.001372
      4.52297      6.99385     16.46660         0.006909      0.012667     -0.003660
      3.13564      3.21495     16.93844        -0.002760     -0.008642      0.005818
      8.78815     10.68516     16.98968        -0.004495     -0.000998      0.000013
      8.65722     13.40153     17.54633        -0.008735     -0.010358     -0.002238
      2.57813      5.62807     17.87298         0.002407     -0.010921     -0.002455
     10.03928      8.68711     18.70959        -0.026924     -0.006664     -0.015162
      2.55419      6.78490      8.76580        -0.001014     -0.007707     -0.008932
      8.95772     14.87277      8.82161        -0.006977      0.002202     -0.002077
      3.14609      0.80345      9.67202        -0.002407     -0.002822      0.000387
      9.47945      9.22304      9.65902         0.002560      0.003246      0.000059
      3.57841      4.12798     10.77271        -0.003636      0.001369     -0.001224
      9.53676     12.11403     10.77384        -0.003013     -0.001734     -0.002342
      9.25885     14.92159     11.70705         0.204931      0.014048     -0.183413
      3.56102      7.30313     11.80162         0.180869      0.070056     -0.145061
      9.99412      9.67327     12.52031         0.145806     -0.115904     -0.162302
      4.55363      1.61180     12.60429         0.220960     -0.268336      0.072629
      9.02993     12.66698     13.73215        -0.220960      0.268336     -0.072629
      3.58944      4.60550     13.81613        -0.145806      0.115904      0.162302
      1.93163      6.97564     14.53482        -0.180869     -0.070056      0.145061
      8.06203     15.28363     14.62939        -0.204931     -0.014048      0.183413
     10.00515     10.15080     15.56373         0.003636     -0.001369      0.001224
      4.04680      2.16475     15.56260         0.003013      0.001734      0.002342
      4.10411      5.05574     16.67742        -0.002560     -0.003246     -0.000059
     10.43748     13.47532     16.66442         0.002407      0.002822     -0.000387
      8.36316     15.33246     17.51483         0.006977     -0.002202      0.002077
      2.93846      7.49388     17.57064         0.001014      0.007707      0.008932
     10.55158     14.24900      7.12528        -0.002558     -0.007519      0.004151
      0.71335      0.25704      9.72917         0.007043     -0.009396     -0.023953
      6.24674      7.99678     11.55287         0.277036     -0.064375      0.047817
      5.70647      4.08831     12.17480         0.242770      0.007305      0.289493
      7.87709     10.19047     14.16164        -0.242770     -0.007305     -0.289493
      7.33682      6.28200     14.78357        -0.277036      0.064375     -0.047817
      4.77930     14.02174     16.60727        -0.007043      0.009396      0.023953
      3.03199      0.02977     19.21116         0.002558      0.007519     -0.004151
      5.09181      5.45415      8.69884        -0.035846     -0.013896     -0.001631
      3.74046     13.89518      9.06668        -0.019083      0.005751      0.011895
      3.96175      9.96665      9.43616         0.015056     -0.001068      0.017580
      6.25796      1.94154      9.73747        -0.021209     -0.028249     -0.003045
      8.37923      6.53223     11.54918        -0.144031      0.218347     -0.033763
      6.49794     14.24863     11.76564        -0.382440     -0.347148     -0.301917
      6.84826     10.33272     12.00392        -0.182911      0.040468     -0.100007
      1.74714      2.60382     12.49361        -0.272609     -0.196082      0.085611
      3.74551     11.67496     13.84283         0.272609      0.196082     -0.085611
      6.73530      3.94606     14.33252         0.182911     -0.040468      0.100007
      7.08562      0.03014     14.57080         0.382440      0.347148      0.301917
      5.20433      7.74655     14.78726         0.144031     -0.218347      0.033763
      7.32560     12.33724     16.59897         0.021209      0.028249      0.003045
      1.53090      4.31213     16.90028        -0.015056      0.001068     -0.017580
      1.75219      0.38359     17.26976         0.019083     -0.005751     -0.011895
      8.49175      8.82462     17.63760         0.035846      0.013896      0.001631
 -----------------------------------------------------------------------------------
    total drift:                                0.000382      0.000425     -0.000289
```

The whole job in r²SCAN+rVV10, with the crystal's run, took 84 minutes on a machine with 16 CPU cores. For each point the relaxation's driver returned the following. Its force is the largest on a free atom, after the crystal's are taken off.

| Point | Energy (eV) | Work added back (eV) | Largest force (eV/Å) | Surface energy (J/m²) | Expected further fall (J/m²) | Electronic cycles |
| --- | --- | --- | --- | --- | --- | --- |
| 1 | −901.5337 | 0.0014 | 0.226 | 0.9065 | 0.0015 | 22 |
| 2 | −901.5574 | 0.0013 | 0.030 | 0.9051 | 0.0001 | 15 |

At the lowest point, γ = (E_slab + W − N e_crystal)/2A = (−901.5574 + (0.0013) − 80 × (−11.45143))/(2 × 128.86) = 0.05649 eV/Å², or 0.905 J/m². PET-MAD gave 0.924. The largest force on a held atom is 0.94 eV/Å. The relaxation ends here, since the forces on free atoms are under 0.04 eV/Å.

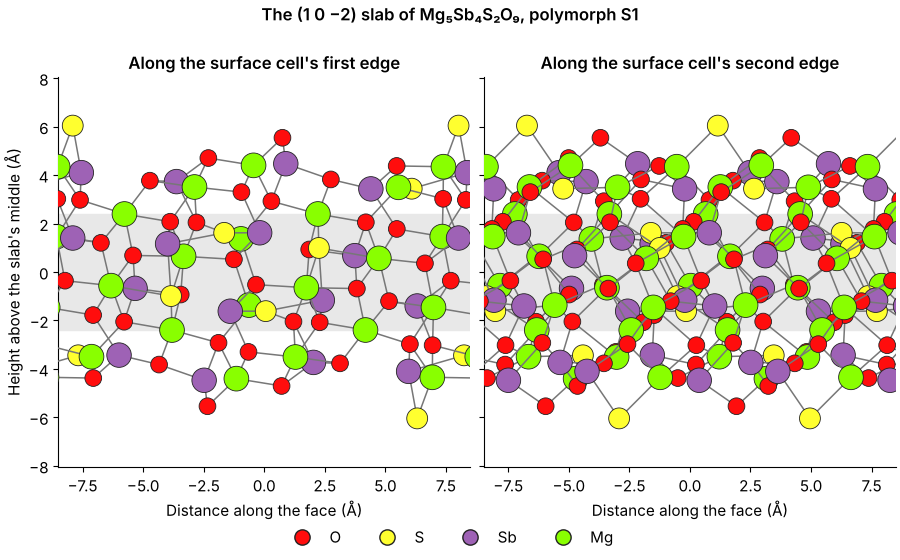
The (1 0 −2) slab at its lowest point in DFT, seen edge on from two directions, with vacuum above and below. The grey band spans the atoms that were held where the crystal has them.

To test the thickness, the same cut is relaxed in PET-MAD with more repeats and a deeper skin of free atoms, in the cut's own symmetry. It returned:

| Atoms | Thickness (Å) | Energy (eV) | Crystal's energy per atom (eV) | γ (J/m²) |
| --- | --- | --- | --- | --- |
| 80 | 12.02 | −494.8748 | −6.371734 | 0.9241 |
| 120 | 17.03 | −750.1346 | −6.371734 | 0.8998 |

Once relaxed it has S and O outermost. The atom that moved most is O 34, by 0.45 Å. The atoms are numbered in the order of VASP's output. In the table x and y lie in the face and z is the height above the slab's middle, all in Å. The move is from the atom's place in the crystal, and a positive outward move is away from the middle. Neighbours are counted out to the bonds' cutoffs.

| Atom | x | y | z | Move | Outward | Neighbours in the crystal, as cut and relaxed |
| --- | --- | --- | --- | --- | --- | --- |
| O 1 | 3.544 | 5.592 | −5.541 | 0.270 | −0.157 | 4, 2, 2 |
| O 2 | 2.915 | 8.651 | −4.705 | 0.335 | +0.048 | 4, 3, 3 |
| O 3 | 4.926 | 0.877 | −4.378 | 0.453 | −0.114 | 4, 3, 3 |
| O 4 | 4.795 | 3.594 | −3.821 | 0.365 | −0.263 | 3, 2, 3 |
| O 5 | 10.448 | 11.064 | −3.770 | 0.177 | −0.041 | 4, 3, 3 |
| O 6 | 9.061 | 7.285 | −3.298 | 0.102 | +0.061 | 3, 3, 3 |
| O 7 | 7.427 | 14.886 | −3.021 | 0.155 | +0.052 | 4, 4, 4 |
| O 8 | 3.793 | 6.048 | −2.923 | 0.077 | −0.040 | 4, 4, 4 |
| O 9 | 10.128 | 13.948 | −2.978 | 0.040 | +0.039 | 4, 4, 4 |
| O 10 | 8.586 | 10.225 | −2.076 | held |  | 4, 4, 4 |
| O 11 | 3.142 | 2.150 | −2.052 | held |  | 4, 4, 4 |
| O 12 | 3.245 | 9.142 | −2.046 | held |  | 4, 4, 4 |
| O 13 | 5.924 | 0.871 | −1.777 | held |  | 3, 3, 3 |
| O 14 | 8.092 | 13.086 | −1.204 | held |  | 4, 4, 4 |
| O 15 | 2.287 | 4.487 | −0.930 | held |  | 3, 3, 3 |
| O 16 | 10.425 | 11.759 | −0.683 | held |  | 4, 4, 4 |
| O 17 | 9.677 | 7.595 | −0.522 | held |  | 4, 4, 4 |
| O 18 | 7.397 | 15.636 | −0.358 | held |  | 4, 4, 4 |
| O 19 | 9.923 | 14.569 | 0.358 | held |  | 4, 4, 4 |
| O 20 | 3.907 | 6.684 | 0.522 | held |  | 4, 4, 4 |
| O 21 | 3.158 | 2.520 | 0.683 | held |  | 4, 4, 4 |
| O 22 | 3.206 | 9.791 | 0.930 | held |  | 3, 3, 3 |
| O 23 | 5.492 | 1.193 | 1.204 | held |  | 4, 4, 4 |
| O 24 | 7.660 | 13.407 | 1.777 | held |  | 3, 3, 3 |
| O 25 | 2.248 | 5.137 | 2.046 | held |  | 4, 4, 4 |
| O 26 | 10.441 | 12.129 | 2.052 | held |  | 4, 4, 4 |
| O 27 | 4.997 | 4.054 | 2.076 | held |  | 4, 4, 4 |
| O 28 | 3.456 | 0.330 | 2.978 | 0.040 | +0.039 | 4, 4, 4 |
| O 29 | 9.790 | 8.231 | 2.923 | 0.077 | −0.040 | 4, 4, 4 |
| O 30 | 9.894 | 15.320 | 3.021 | 0.155 | +0.052 | 4, 4, 4 |
| O 31 | 4.523 | 6.994 | 3.298 | 0.102 | +0.061 | 3, 3, 3 |
| O 32 | 3.136 | 3.215 | 3.770 | 0.177 | −0.041 | 4, 3, 3 |
| O 33 | 8.788 | 10.685 | 3.821 | 0.365 | −0.263 | 3, 2, 3 |
| O 34 | 8.657 | 13.402 | 4.378 | 0.453 | −0.114 | 4, 3, 3 |
| O 35 | 2.578 | 5.628 | 4.705 | 0.335 | +0.048 | 4, 3, 3 |
| O 36 | 10.039 | 8.687 | 5.541 | 0.270 | −0.157 | 4, 2, 2 |
| Mg 37 | 2.554 | 6.785 | −4.402 | 0.280 | −0.048 | 6, 4, 4 |
| Mg 38 | 8.958 | 14.873 | −4.347 | 0.452 | −0.020 | 6, 4, 4 |
| Mg 39 | 3.146 | 0.803 | −3.496 | 0.267 | −0.152 | 5, 4, 4 |
| Mg 40 | 9.479 | 9.223 | −3.509 | 0.056 | −0.044 | 6, 5, 5 |
| Mg 41 | 3.578 | 4.128 | −2.396 | 0.177 | −0.112 | 6, 5, 5 |
| Mg 42 | 9.537 | 12.114 | −2.394 | 0.216 | −0.113 | 6, 5, 5 |
| Mg 43 | 9.259 | 14.922 | −1.461 | held |  | 6, 6, 6 |
| Mg 44 | 3.561 | 7.303 | −1.367 | held |  | 5, 5, 5 |
| Mg 45 | 9.994 | 9.673 | −0.648 | held |  | 6, 6, 6 |
| Mg 46 | 4.554 | 1.612 | −0.564 | held |  | 6, 6, 6 |
| Mg 47 | 9.030 | 12.667 | 0.564 | held |  | 6, 6, 6 |
| Mg 48 | 3.589 | 4.606 | 0.648 | held |  | 6, 6, 6 |
| Mg 49 | 1.932 | 6.976 | 1.367 | held |  | 5, 5, 5 |
| Mg 50 | 8.062 | 15.284 | 1.461 | held |  | 6, 6, 6 |
| Mg 51 | 10.005 | 10.151 | 2.396 | 0.177 | −0.112 | 6, 5, 5 |
| Mg 52 | 4.047 | 2.165 | 2.394 | 0.216 | −0.113 | 6, 5, 5 |
| Mg 53 | 4.104 | 5.056 | 3.509 | 0.056 | −0.044 | 6, 5, 5 |
| Mg 54 | 10.437 | 13.475 | 3.496 | 0.267 | −0.152 | 5, 4, 4 |
| Mg 55 | 8.363 | 15.332 | 4.347 | 0.452 | −0.020 | 6, 4, 4 |
| Mg 56 | 2.938 | 7.494 | 4.402 | 0.280 | −0.048 | 6, 4, 4 |
| S 57 | 10.552 | 14.249 | −6.043 | 0.396 | +0.035 | 4, 2, 2 |
| S 58 | 0.713 | 0.257 | −3.439 | 0.088 | +0.040 | 3, 3, 2 |
| S 59 | 6.247 | 7.997 | −1.615 | held |  | 3, 3, 3 |
| S 60 | 5.706 | 4.088 | −0.993 | held |  | 4, 4, 4 |
| S 61 | 7.877 | 10.190 | 0.993 | held |  | 4, 4, 4 |
| S 62 | 7.337 | 6.282 | 1.615 | held |  | 3, 3, 3 |
| S 63 | 4.779 | 14.022 | 3.439 | 0.088 | +0.040 | 3, 3, 2 |
| S 64 | 3.032 | 0.030 | 6.043 | 0.396 | +0.035 | 4, 2, 2 |
| Sb 65 | 5.092 | 5.454 | −4.469 | 0.226 | +0.129 | 3, 3, 3 |
| Sb 66 | 3.740 | 13.895 | −4.102 | 0.261 | +0.251 | 3, 3, 3 |
| Sb 67 | 3.962 | 9.967 | −3.732 | 0.207 | +0.120 | 3, 3, 3 |
| Sb 68 | 6.258 | 1.942 | −3.431 | 0.413 | +0.035 | 3, 3, 3 |
| Sb 69 | 8.379 | 6.532 | −1.619 | held |  | 3, 3, 3 |
| Sb 70 | 6.498 | 14.249 | −1.403 | held |  | 3, 3, 3 |
| Sb 71 | 6.848 | 10.333 | −1.164 | held |  | 3, 3, 3 |
| Sb 72 | 1.747 | 2.604 | −0.675 | held |  | 3, 3, 3 |
| Sb 73 | 3.746 | 11.675 | 0.675 | held |  | 3, 3, 3 |
| Sb 74 | 6.735 | 3.946 | 1.164 | held |  | 3, 3, 3 |
| Sb 75 | 7.086 | 0.030 | 1.403 | held |  | 3, 3, 3 |
| Sb 76 | 5.204 | 7.747 | 1.619 | held |  | 3, 3, 3 |
| Sb 77 | 7.326 | 12.337 | 3.431 | 0.413 | +0.035 | 3, 3, 3 |
| Sb 78 | 1.531 | 4.312 | 3.732 | 0.207 | +0.120 | 3, 3, 3 |
| Sb 79 | 1.752 | 0.384 | 4.102 | 0.261 | +0.251 | 3, 3, 3 |
| Sb 80 | 8.492 | 8.825 | 4.469 | 0.226 | +0.129 | 3, 3, 3 |

These are the cut slab's bonds that have an atom within 2 Å of the outermost ones, with the same pairs of atoms after relaxing.

| Bond | Count | Mean and range as cut (Å) | Relaxed (Å) |
| --- | --- | --- | --- |
| Mg–O | 18 | 2.103 (1.97 to 2.28) | 1.991 (1.92 to 2.07) |
| Sb–O | 12 | 1.979 (1.96 to 2.01) | 1.987 (1.89 to 2.10) |
| Mg–S | 2 | 2.728 (2.73) | 2.410 (2.41) |
| Sb–S | 4 | 2.424 (2.39 to 2.45) | 2.419 (2.35 to 2.49) |

No surface stress is taken from this slab, since a held atom is under more than 0.5 eV/Å or has lost a neighbour.

By Tersoff and Hamann's rule, an STM's current follows the density of the states between the Fermi level and the bias, at the tip. The tip is set to follow the density that those states have on average 2.5 Å above the outermost atom, or 8 times their largest near 5 Å if that is more. From VASP's partial densities the program returned:

| States | Window on the slab's zero (eV) | Levels in it | Density followed (e/Å³) | Lowest and highest tip (Å) | Corrugation (Å) |
| --- | --- | --- | --- | --- | --- |
| filled | −2.83 to −2.32 | 8 | 1.20e−05 | −1.85 and 3.34 | at least 5.19 |
| empty | −0.06 to 0.45 | 10 | 5.34e−06 | 1.06 and 3.53 | 2.47 |

The tip is kept between −2.0 and 5 Å. An image that rests on few levels depends on the k-mesh. A crystal with a gap would have to be doped, or be a thin film on a conductor, to be imaged.

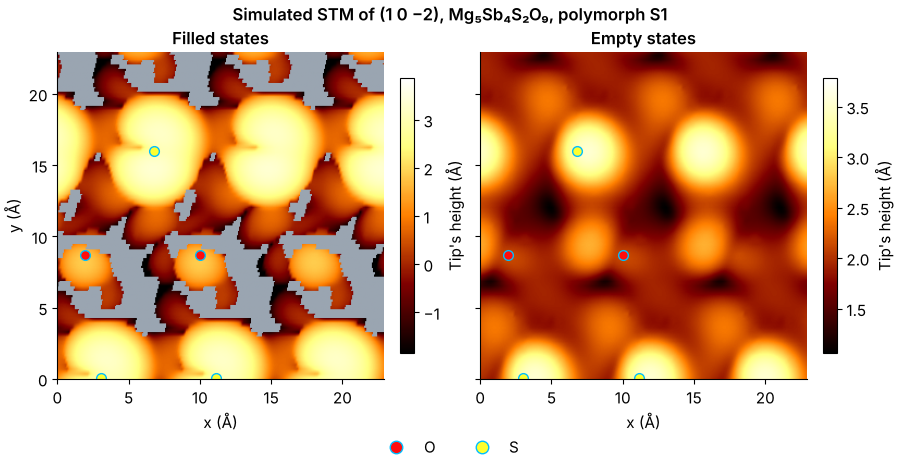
The (1 0 −2) slab's upper side in a simulated constant-current STM, from its filled and empty states within 0.5 eV of the gap. Heights are from the outermost atom, and the atoms within 1.2 Å of that are marked in the left half. In the grey areas the tip came within 1.5 Å of an atom, or within 0.15 Å of its lowest allowed height, before it reached that current, and gaps of under about 1 Å between such areas are grey too.

### What the slabs give

| Face | DFT (J/m²) | PET-MAD (J/m²) | Ratio | 2γ in DFT (meV/Å²) |
| --- | --- | --- | --- | --- |
| (010) | 0.223 | 0.255 | 0.87 | 27.9 |
| (100) | 0.885 | 0.897 | 0.99 | 110.5 |
| (1 0 −2) | 0.905 | 0.924 | 0.98 | 113.0 |

The errors of (010) in J/m² are 0.000 for further relaxation, 0.007 for the thickness and 0.000 for the mesh, which combine as √(0.000² + 0.007² + 0.000²) = 0.007. The errors of (100) in J/m² are 0.000 for further relaxation, 0.024 for the thickness and 0.000 for the mesh, which combine as √(0.000² + 0.024² + 0.000²) = 0.024. The errors of (1 0 −2) in J/m² are 0.000 for further relaxation, 0.024 for the thickness and 0.000 for the mesh, which combine as √(0.000² + 0.024² + 0.000²) = 0.024. The mesh's was found on (010), and is taken for every face. The error bars cover further relaxation, the thickness and the mesh. They don't cover the functional's own error.

The least work that parts the crystal along (010) is that of making two faces, 2γ = 0.446 J/m². A real crack takes more.

### Result

Of the 3 faces calculated in r²SCAN+rVV10, the lowest is (010) at 0.22 ± 0.01 J/m², with S outermost. Its cut breaks 2 Mg–S bonds in each surface cell. Making two such faces takes 2γ = 0.45 J/m², or 28 meV/Å². Next come (100) at 0.88 ± 0.02 and (1 0 −2) at 0.91 ± 0.02 J/m². PET-MAD gives 0.26, 0.90 and 0.92 for these. The error bars cover further relaxation, the thickness and the mesh. They don't cover the functional's own error. In PET-MAD the 12 faces run from 0.26 to 1.35 J/m².

By PET-MAD's energies the equilibrium crystal has the most area on (010) (63% of its area), (100) (11%) and (001) (10%), with a mean of 0.49 J/m².

### Limits

The faces are clean, in vacuum and at 0 K, and have the crystal's own composition. A rearrangement that one shake missed, a reconstruction in a larger cell, another termination or adsorbed molecules could lower them. The two sides of (100) differ, so its energy is their mean.

Further known sources of error: the slab's atoms that were held still; forms, sites, paths or phases that the search missed.

## Band edges against the vacuum of Mg₅Sb₄S₂O₉, polymorph S1

### Set-up

The slabs are cut from polymorph S1, as DFT relaxed it. The slabs are those of the surface energies, with the same indices.

A crystal's levels have no zero of their own, so a slab ties them to the vacuum. A thin slab's own levels are moved by its faces and by confinement, so the crystal's edges are carried into it instead, by the potential at the cores of the atoms in its middle. The ionisation energy runs from the valence top to the vacuum, and the electron affinity from the conduction bottom. Both depend on the face, through its dipole.

### The crystal

In r²SCAN+rVV10 on a 3×3×3 mesh, VASP printed the potential at each atom's core, and the levels at the k-points of the two edges:

```
 average (electrostatic) potential at core
       1-119.8278       2-119.8521       3-119.8226       4-120.1656       5-119.8337
       6-120.2722       7-119.6254       8-119.9287       9-120.0338      10-119.9287
      11-120.0338      12-120.2722      13-119.6254      14-119.8278      15-120.1656
      16-119.8337      17-119.8521      18-119.8226      19 -39.1481      20 -39.2684
      21 -39.7322      22 -39.1206      23 -39.1681      24 -39.4889      25 -39.1206
      26 -39.1681      27 -39.2684      28 -39.7322      29-139.8816      30-140.3964
      31-139.8816      32-140.3964      33 -88.8462      34 -88.7313      35 -89.0986
      36 -88.9924      37 -88.7313      38 -88.8462      39 -88.9924      40 -89.0986

 k-point     5 :      -0.3333    0.3333    0.0000
  band No.  band energies     occupation 
    134       2.4447      2.00000
    135       2.5871      2.00000
    136       2.9343      2.00000
    137       5.8300      0.00000
    138       6.0456      0.00000
    139       6.2037      0.00000

 k-point    13 :       0.3333   -0.3333    0.3333
  band No.  band energies     occupation 
    134       2.4684      2.00000
    135       2.5933      2.00000
    136       2.8953      2.00000
    137       5.6873      0.00000
    138       6.0872      0.00000
    139       6.1594      0.00000
```

The highest filled level is 2.934 eV and the lowest empty one 5.687, on the crystal's own zero. The band structure of this state, which has more k-points and is given with its DFT results, found its top 0.000 eV above the mesh's, so at 2.934 eV, and a gap of 2.753.

### The (010) face

The slab has 80 atoms in 2 repeats of the crystal, and as cut is 16.0 Å thick. No thicker one was run in DFT.

This is VASP's electrostatic energy of an electron, averaged over planes, on the slab's own zero. Each pair is a height above the slab's middle in Å and the energy in eV.

```
−14.67 4.513; −14.17 4.513; −13.67 4.513; −13.17 4.513; −12.67 4.513; −12.17 4.513; −11.67 4.513; −11.17 4.514; −10.67 4.513; −10.17 4.507; −9.67 4.475; −9.17 4.323; −8.67 3.664; −8.17 1.767; −7.67 1.337; −7.17 −0.040; −6.67 −3.437; −6.17 −5.770; −5.67 −4.098; −5.17 −6.371; −4.67 −6.481; −4.17 −3.627; −3.67 −3.536; −3.17 −6.073; −2.67 −6.844; −2.17 −4.093; −1.67 −6.033; −1.17 −4.038; −0.67 −1.471; −0.17 −1.487; 0.33 −1.328; 0.83 −1.957; 1.33 −5.029; 1.83 −5.627; 2.33 −3.969; 2.83 −7.842; 3.33 −4.570; 3.83 −3.635; 4.33 −3.820; 4.83 −7.601; 5.33 −4.810; 5.83 −4.742; 6.33 −5.470; 6.83 −2.347; 7.33 0.715; 7.83 1.329; 8.33 2.306; 8.83 3.966; 9.33 4.396; 9.83 4.490; 10.33 4.510; 10.83 4.513; 11.33 4.514; 11.83 4.513; 12.33 4.513; 12.83 4.513; 13.33 4.513; 13.83 4.513; 14.33 4.513; 14.83 4.513
```

The vacuum level, read 1.5 Å from the cell's edge, is 4.513 eV. It changes by 0.000 eV over the next 0.7 Å inward.

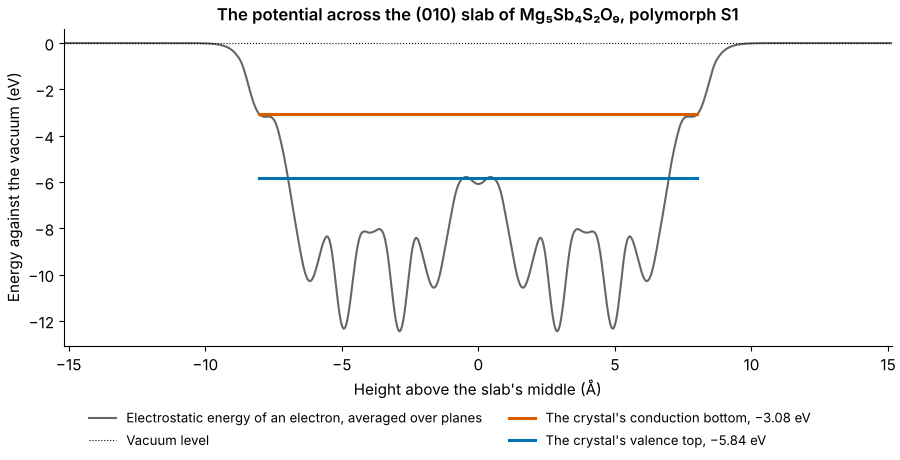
The potential across the (010) slab in r²SCAN+rVV10, with the crystal's band edges placed on it.

VASP printed the potential at each atom's core, and the levels at the k-points of the slab's highest filled one and its lowest empty one:

```
 average (electrostatic) potential at core
       1-123.8510       2-124.2742       3-124.1183       4-124.0161       5-124.0428
       6-124.1667       7-124.2819       8-124.0805       9-124.4777      10-124.3642
      11-124.0245      12-124.4392      13-124.1484      14-124.0483      15-124.1015
      16-124.0414      17-124.5191      18-123.9769      19-123.9769      20-124.5190
      21-124.0415      22-124.1014      23-124.0483      24-124.1484      25-124.4392
      26-124.0246      27-124.3642      28-124.4777      29-124.0804      30-124.2818
      31-124.1667      32-124.0428      33-124.0161      34-124.1183      35-124.2742
      36-123.8510      37 -44.0181      38 -43.3712      39 -43.3722      40 -43.4691
      41 -43.3480      42 -43.6923      43 -43.5816      44 -43.4168      45 -43.4164
      46 -44.0656      47 -44.0656      48 -43.4163      49 -43.4168      50 -43.5815
      51 -43.3480      52 -43.6923      53 -43.4691      54 -43.3723      55 -43.3712
      56 -44.0181      57-144.2084      58-143.8255      59-144.0925      60-144.6436
      61-144.6436      62-144.0924      63-143.8256      64-144.2084      65 -93.0030
      66 -92.8612      67 -93.0715      68 -93.2598      69 -93.2174      70 -93.0730
      71 -93.0415      72 -93.3174      73 -93.3174      74 -93.0415      75 -93.0731
      76 -93.2175      77 -93.2598      78 -93.0715      79 -92.8612      80 -93.0030

 k-point     2 :       0.3333    0.0000    0.0000
  band No.  band energies     occupation 
    270      -1.4320      2.00000
    271      -1.2840      2.00000
    272      -1.2524      2.00000
    273       1.6080      0.00000
    274       1.7938      0.00000
    275       1.9197      0.00000

 k-point     4 :       0.3333    0.5000    0.0000
  band No.  band energies     occupation 
    270      -1.4373      2.00000
    271      -1.2820      2.00000
    272      -1.2641      2.00000
    273       1.5153      0.00000
    274       1.7819      0.00000
    275       1.8706      0.00000
```

The potential at each atom's core, in eV, is compared with that at the same site of the crystal. The atoms marked as inner give the shift between the two zeros, and the others show how far the face's influence reaches.

| Atom | Height (Å) | In the slab | In the crystal | Shift | Inner |
| --- | --- | --- | --- | --- | --- |
| S 57 | −8.04 | −144.208 | −140.396 | −3.812 |  |
| Sb 65 | −6.90 | −93.003 | −89.099 | −3.904 |  |
| Sb 66 | −6.39 | −92.861 | −88.731 | −4.130 |  |
| Sb 67 | −6.14 | −93.072 | −88.846 | −4.225 |  |
| Sb 68 | −6.02 | −93.260 | −88.992 | −4.267 |  |
| S 58 | −5.99 | −143.826 | −139.882 | −3.944 |  |
| O 1 | −5.39 | −123.851 | −119.625 | −4.226 |  |
| O 2 | −5.16 | −124.274 | −120.272 | −4.002 |  |
| O 3 | −5.13 | −124.118 | −119.834 | −4.285 |  |
| O 4 | −4.97 | −124.016 | −119.852 | −4.164 |  |
| O 5 | −4.94 | −124.043 | −119.823 | −4.220 |  |
| O 7 | −4.91 | −124.282 | −120.034 | −4.248 |  |
| O 6 | −4.89 | −124.167 | −119.929 | −4.238 |  |
| O 9 | −4.77 | −124.478 | −120.166 | −4.312 |  |
| O 8 | −4.75 | −124.081 | −119.828 | −4.253 |  |
| Mg 37 | −4.65 | −44.018 | −39.732 | −4.286 |  |
| Mg 38 | −4.51 | −43.371 | −39.168 | −4.203 |  |
| Mg 39 | −4.24 | −43.372 | −39.121 | −4.252 |  |
| Mg 40 | −4.03 | −43.469 | −39.268 | −4.201 |  |
| Mg 42 | −3.94 | −43.692 | −39.489 | −4.203 |  |
| Mg 41 | −3.91 | −43.348 | −39.148 | −4.200 |  |
| Mg 43 | −3.80 | −43.582 | −39.268 | −4.313 |  |
| Mg 44 | −3.59 | −43.417 | −39.121 | −4.296 |  |
| Mg 45 | −3.27 | −43.416 | −39.168 | −4.248 |  |
| O 10 | −3.07 | −124.364 | −120.166 | −4.199 |  |
| O 11 | −3.04 | −124.025 | −119.828 | −4.197 |  |
| Mg 46 | −3.03 | −44.066 | −39.732 | −4.333 |  |
| O 12 | −2.93 | −124.439 | −120.034 | −4.405 | yes |
| O 13 | −2.88 | −124.148 | −119.929 | −4.220 | yes |
| O 14 | −2.84 | −124.048 | −119.823 | −4.226 | yes |
| O 15 | −2.80 | −124.102 | −119.852 | −4.249 | yes |
| O 16 | −2.79 | −124.041 | −119.834 | −4.208 | yes |
| O 17 | −2.65 | −124.519 | −120.272 | −4.247 | yes |
| O 18 | −2.40 | −123.977 | −119.625 | −4.352 | yes |
| S 59 | −1.80 | −144.093 | −139.882 | −4.211 | yes |
| Sb 69 | −1.77 | −93.217 | −88.992 | −4.225 | yes |
| Sb 70 | −1.66 | −93.073 | −88.846 | −4.227 | yes |
| Sb 71 | −1.45 | −93.041 | −88.731 | −4.310 | yes |
| Sb 72 | −0.95 | −93.317 | −89.099 | −4.219 | yes |
| S 60 | −0.22 | −144.644 | −140.396 | −4.247 | yes |
| S 61 | 0.22 | −144.644 | −140.396 | −4.247 | yes |
| Sb 73 | 0.95 | −93.317 | −89.099 | −4.219 | yes |
| Sb 74 | 1.45 | −93.041 | −88.731 | −4.310 | yes |
| Sb 75 | 1.66 | −93.073 | −88.846 | −4.227 | yes |
| Sb 76 | 1.77 | −93.218 | −88.992 | −4.225 | yes |
| S 62 | 1.80 | −144.092 | −139.882 | −4.211 | yes |
| O 19 | 2.40 | −123.977 | −119.625 | −4.352 | yes |
| O 20 | 2.65 | −124.519 | −120.272 | −4.247 | yes |
| O 21 | 2.79 | −124.041 | −119.834 | −4.208 | yes |
| O 22 | 2.80 | −124.101 | −119.852 | −4.249 | yes |
| O 23 | 2.84 | −124.048 | −119.823 | −4.226 | yes |
| O 24 | 2.88 | −124.148 | −119.929 | −4.220 | yes |
| O 25 | 2.93 | −124.439 | −120.034 | −4.405 | yes |
| Mg 47 | 3.03 | −44.066 | −39.732 | −4.333 |  |
| O 26 | 3.04 | −124.025 | −119.828 | −4.197 |  |
| O 27 | 3.07 | −124.364 | −120.166 | −4.199 |  |
| Mg 48 | 3.27 | −43.416 | −39.168 | −4.248 |  |
| Mg 49 | 3.59 | −43.417 | −39.121 | −4.296 |  |
| Mg 50 | 3.80 | −43.581 | −39.268 | −4.313 |  |
| Mg 51 | 3.91 | −43.348 | −39.148 | −4.200 |  |
| Mg 52 | 3.94 | −43.692 | −39.489 | −4.203 |  |
| Mg 53 | 4.03 | −43.469 | −39.268 | −4.201 |  |
| Mg 54 | 4.24 | −43.372 | −39.121 | −4.252 |  |
| Mg 55 | 4.51 | −43.371 | −39.168 | −4.203 |  |
| Mg 56 | 4.65 | −44.018 | −39.732 | −4.286 |  |
| O 29 | 4.75 | −124.080 | −119.828 | −4.253 |  |
| O 28 | 4.77 | −124.478 | −120.166 | −4.312 |  |
| O 31 | 4.89 | −124.167 | −119.929 | −4.238 |  |
| O 30 | 4.91 | −124.282 | −120.034 | −4.248 |  |
| O 32 | 4.94 | −124.043 | −119.823 | −4.220 |  |
| O 33 | 4.97 | −124.016 | −119.852 | −4.164 |  |
| O 34 | 5.13 | −124.118 | −119.834 | −4.285 |  |
| O 35 | 5.16 | −124.274 | −120.272 | −4.002 |  |
| O 36 | 5.39 | −123.851 | −119.625 | −4.226 |  |
| S 63 | 5.99 | −143.826 | −139.882 | −3.944 |  |
| Sb 77 | 6.02 | −93.260 | −88.992 | −4.267 |  |
| Sb 78 | 6.14 | −93.072 | −88.846 | −4.225 |  |
| Sb 79 | 6.39 | −92.861 | −88.731 | −4.130 |  |
| Sb 80 | 6.90 | −93.003 | −89.099 | −3.904 |  |
| S 64 | 8.04 | −144.208 | −140.396 | −3.812 |  |

The 26 inner atoms' mean shift is −4.257 eV, with a scatter of 0.058.

So the crystal's valence top lies at 2.934 + (−4.257) = −1.323 eV on the slab's zero. The ionisation energy is 4.513 − (−1.323) = 5.836 eV. The electron affinity is that less the gap, 5.836 − 2.753 = 3.083 eV.

To test the mesh, the slab's starting geometry is run on 3×2×1 and on 4×3×1. The cores' potentials and the planar averages, on each in turn:

```
 average (electrostatic) potential at core
       1-123.8594       2-124.2707       3-124.0958       4-124.0284       5-124.0312
       6-124.1586       7-124.2838       8-124.0630       9-124.4762      10-124.3635
      11-124.0255      12-124.4297      13-124.1387      14-124.0381      15-124.0964
      16-124.0276      17-124.5108      18-123.9684      19-123.9684      20-124.5108
      21-124.0276      22-124.0964      23-124.0381      24-124.1387      25-124.4297
      26-124.0255      27-124.3635      28-124.4762      29-124.0630      30-124.2838
      31-124.1586      32-124.0312      33-124.0284      34-124.0958      35-124.2707
      36-123.8594      37 -43.9997      38 -43.3692      39 -43.3639      40 -43.4630
      41 -43.3351      42 -43.6865      43 -43.5704      44 -43.4133      45 -43.4124
      46 -44.0612      47 -44.0612      48 -43.4124      49 -43.4134      50 -43.5704
      51 -43.3351      52 -43.6865      53 -43.4630      54 -43.3639      55 -43.3692
      56 -43.9997      57-144.2030      58-143.8343      59-144.0764      60-144.6266
      61-144.6266      62-144.0764      63-143.8343      64-144.2030      65 -93.0115
      66 -92.8736      67 -93.0688      68 -93.2518      69 -93.2045      70 -93.0613
      71 -93.0263      72 -93.3005      73 -93.3005      74 -93.0263      75 -93.0613
      76 -93.2045      77 -93.2518      78 -93.0688      79 -92.8735      80 -93.0115

−13.67 4.504; −12.17 4.501; −10.67 4.500; −9.17 4.321; −7.67 1.309; −6.17 −5.787; −4.67 −6.493; −3.17 −6.063; −1.67 −6.017; −0.17 −1.470; 1.33 −5.013; 2.83 −7.842; 4.33 −3.825; 5.83 −4.694; 7.33 0.718; 8.83 3.975; 10.33 4.498; 11.83 4.500; 13.33 4.503

 average (electrostatic) potential at core
       1-123.8654       2-124.2768       3-124.1045       4-124.0346       5-124.0412
       6-124.1676       7-124.2914       8-124.0716       9-124.4856      10-124.3707
      11-124.0315      12-124.4351      13-124.1435      14-124.0449      15-124.1005
      16-124.0346      17-124.5152      18-123.9719      19-123.9719      20-124.5152
      21-124.0346      22-124.1005      23-124.0449      24-124.1435      25-124.4351
      26-124.0315      27-124.3707      28-124.4856      29-124.0716      30-124.2914
      31-124.1676      32-124.0412      33-124.0346      34-124.1045      35-124.2768
      36-123.8654      37 -44.0065      38 -43.3758      39 -43.3707      40 -43.4697
      41 -43.3418      42 -43.6943      43 -43.5780      44 -43.4212      45 -43.4203
      46 -44.0682      47 -44.0683      48 -43.4203      49 -43.4212      50 -43.5780
      51 -43.3418      52 -43.6943      53 -43.4697      54 -43.3707      55 -43.3758
      56 -44.0065      57-144.2103      58-143.8387      59-144.0807      60-144.6336
      61-144.6336      62-144.0807      63-143.8387      64-144.2103      65 -93.0173
      66 -92.8796      67 -93.0762      68 -93.2592      69 -93.2123      70 -93.0696
      71 -93.0348      72 -93.3090      73 -93.3090      74 -93.0348      75 -93.0696
      76 -93.2123      77 -93.2592      78 -93.0762      79 -92.8796      80 -93.0173

−13.67 4.510; −12.17 4.511; −10.67 4.512; −9.17 4.328; −7.67 1.305; −6.17 −5.795; −4.67 −6.501; −3.17 −6.071; −1.67 −6.024; −0.17 −1.478; 1.33 −5.020; 2.83 −7.849; 4.33 −3.832; 5.83 −4.701; 7.33 0.713; 8.83 3.979; 10.33 4.509; 11.83 4.512; 13.33 4.511
```

The vacuum level less the inner cores' mean is 4.504 − (−117.731) = 122.235 eV on the first, and 4.510 − (−117.737) = 122.247 on the second.

At each point of the relaxation the driver returned the mean vacuum level and the held cores' mean potential, in eV.

| Point | Vacuum | Cores | Difference |
| --- | --- | --- | --- |
| 1 | 4.504 | −117.731 | 122.235 |
| 2 | 4.513 | −117.743 | 122.256 |

For both energies the error in eV is 0.058 for the inner cores' scatter, 0.021 for the last step of the relaxation and 0.012 for the mesh, which combine as √(0.058² + 0.021² + 0.012²) = 0.063. The slab's highest filled level lies 0.07 eV above the crystal's valence top. Within the atoms' spheres it is 31% O p, 29% S p and 21% Sb p, with 52% on the 15% of the atoms that lie within 2.5 Å of the outermost. The slab's lowest empty level lies 0.09 eV above the crystal's conduction bottom. Within the atoms' spheres it is 49% Sb p, 27% O p and 9% Sb d, with 4% on the 15% of the atoms that lie within 2.5 Å of the outermost.

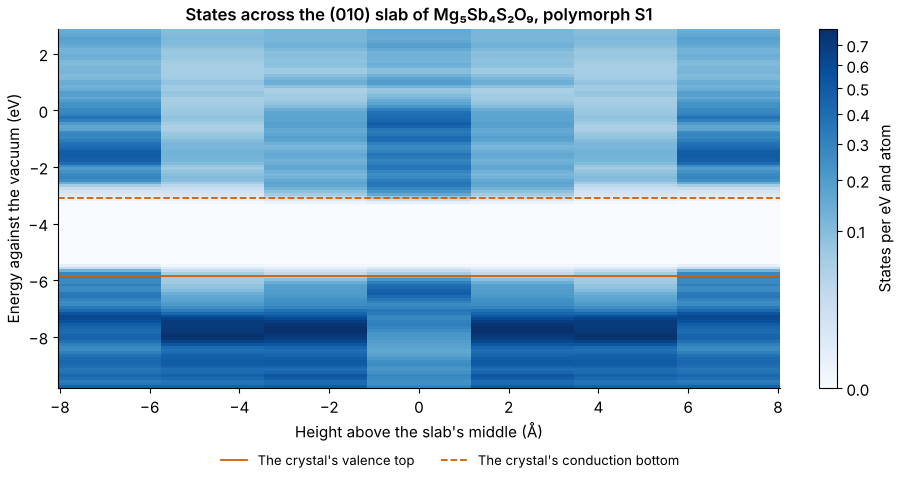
The density of states in slices across the (010) slab in r²SCAN+rVV10, counting only what lies within the atoms' spheres, with each atom shared between its two nearest slices. It comes from a 3×2×1 mesh with each level broadened by a Gaussian of 0.1 eV, so edges are blurred and a wide band can show false dips. The colour scale is stretched at its low end, so that faint states show.

These are the states per eV and atom near the edges, by slices of height in Å, for the upper half of the slab. Energies are in eV from the crystal's valence top.

| Energy | −1.1 to 1.1 | 1.1 to 3.4 | 3.4 to 5.7 | 5.7 to 8.0 |
| --- | --- | --- | --- | --- |
| −2.33 | 0.197 | 0.619 | 0.651 | 0.386 |
| −2.13 | 0.219 | 0.720 | 0.757 | 0.442 |
| −1.93 | 0.257 | 0.785 | 0.722 | 0.409 |
| −1.73 | 0.321 | 0.735 | 0.697 | 0.493 |
| −1.53 | 0.277 | 0.599 | 0.652 | 0.604 |
| −1.33 | 0.337 | 0.441 | 0.429 | 0.536 |
| −1.13 | 0.295 | 0.297 | 0.252 | 0.340 |
| −0.93 | 0.312 | 0.256 | 0.192 | 0.259 |
| −0.73 | 0.409 | 0.214 | 0.161 | 0.356 |
| −0.53 | 0.461 | 0.199 | 0.102 | 0.268 |
| −0.33 | 0.393 | 0.183 | 0.082 | 0.317 |
| −0.13 | 0.222 | 0.093 | 0.061 | 0.266 |
| 0.07 | 0.065 | 0.030 | 0.058 | 0.282 |
| 0.27 | 0.005 | 0.002 | 0.005 | 0.023 |
| 0.47 | 0.000 | 0.000 | 0.000 | 0.000 |
| 0.67 | 0.000 | 0.000 | 0.000 | 0.000 |
| 0.87 | 0.000 | 0.000 | 0.000 | 0.000 |
| 1.27 | 0.000 | 0.000 | 0.000 | 0.000 |
| 1.47 | 0.000 | 0.000 | 0.000 | 0.000 |
| 1.67 | 0.000 | 0.000 | 0.000 | 0.000 |
| 1.87 | 0.000 | 0.000 | 0.000 | 0.000 |
| 2.07 | 0.000 | 0.000 | 0.000 | 0.000 |
| 2.27 | 0.000 | 0.000 | 0.000 | 0.000 |
| 2.47 | 0.000 | 0.000 | 0.000 | 0.000 |
| 2.67 | 0.020 | 0.007 | 0.001 | 0.001 |
| 2.87 | 0.164 | 0.064 | 0.010 | 0.007 |
| 3.07 | 0.290 | 0.123 | 0.021 | 0.023 |
| 3.27 | 0.361 | 0.172 | 0.061 | 0.143 |
| 3.47 | 0.276 | 0.125 | 0.104 | 0.291 |
| 3.67 | 0.298 | 0.133 | 0.081 | 0.241 |
| 3.87 | 0.362 | 0.161 | 0.076 | 0.264 |
| 4.07 | 0.295 | 0.128 | 0.119 | 0.464 |
| 4.27 | 0.359 | 0.162 | 0.125 | 0.495 |
| 4.47 | 0.278 | 0.121 | 0.120 | 0.439 |
| 4.67 | 0.316 | 0.134 | 0.111 | 0.377 |
| 4.87 | 0.403 | 0.183 | 0.081 | 0.284 |
| 5.07 | 0.333 | 0.152 | 0.068 | 0.264 |

### The (100) face

The slab has 80 atoms in 2 repeats of the crystal, and as cut is 14.1 Å thick. No thicker one was run in DFT.

This is VASP's electrostatic energy of an electron, averaged over planes, on the slab's own zero. Each pair is a height above the slab's middle in Å and the energy in eV.

```
−13.72 4.670; −13.22 4.670; −12.72 4.671; −12.22 4.671; −11.72 4.672; −11.22 4.672; −10.72 4.673; −10.22 4.673; −9.72 4.671; −9.22 4.659; −8.72 4.603; −8.22 4.350; −7.72 3.248; −7.22 −0.449; −6.72 −2.971; −6.22 −3.714; −5.72 −5.349; −5.22 −5.269; −4.72 −4.336; −4.22 −2.694; −3.72 −3.933; −3.22 −4.512; −2.72 −4.484; −2.22 −3.259; −1.72 −3.881; −1.22 −4.396; −0.72 −4.393; −0.22 −3.432; 0.28 −3.009; 0.78 −3.919; 1.28 −4.568; 1.78 −5.425; 2.28 −4.419; 2.78 −4.150; 3.28 −1.983; 3.78 −2.895; 4.28 −4.269; 4.78 −5.656; 5.28 −4.760; 5.78 −6.067; 6.28 −5.871; 6.78 −2.244; 7.28 1.109; 7.78 3.519; 8.28 3.972; 8.78 4.062; 9.28 4.079; 9.78 4.082; 10.28 4.082; 10.78 4.081; 11.28 4.080; 11.78 4.080; 12.28 4.079; 12.78 4.078; 13.28 4.078; 13.78 4.078
```

The vacuum level, read 1.5 Å from the cell's edge, is 4.671 eV below the slab and 4.078 above it. It changes by 0.001 eV over the next 0.7 Å inward.

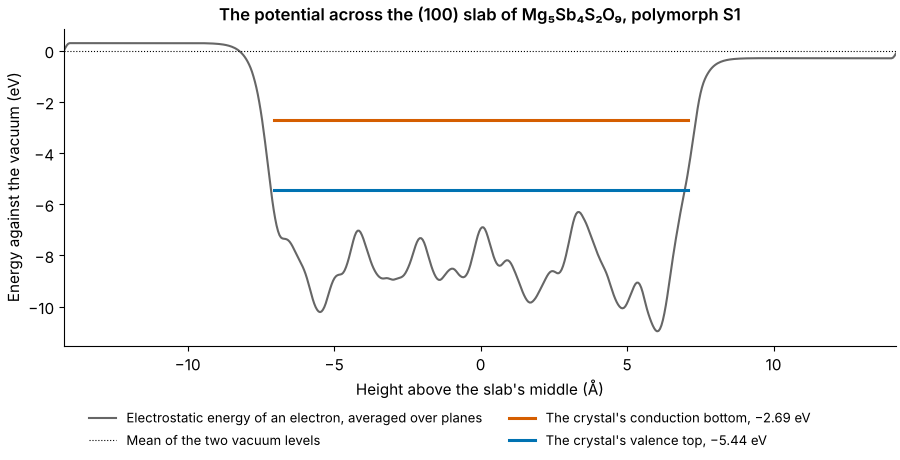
The potential across the (100) slab in r²SCAN+rVV10, with the crystal's band edges placed on it. The step at the cell's edge is the dipole correction.

VASP printed the potential at each atom's core, and the levels at the k-points of the slab's highest filled one and its lowest empty one:

```
 average (electrostatic) potential at core
       1-123.7555       2-123.0834       3-123.2730       4-123.6086       5-124.0145
       6-123.8650       7-123.7783       8-123.5813       9-123.9915      10-124.2340
      11-123.5379      12-124.0757      13-123.7230      14-123.8309      15-123.7099
      16-123.9922      17-124.2189      18-124.2345      19-123.9243      20-123.4709
      21-124.2849      22-124.0155      23-123.9543      24-124.1461      25-123.6276
      26-124.2507      27-124.4373      28-123.9994      29-125.1351      30-123.8169
      31-124.3071      32-123.9203      33-124.0501      34-123.1763      35-124.2409
      36-123.6787      37 -43.7311      38 -43.7869      39 -43.5292      40 -42.9560
      41 -43.0456      42 -43.3422      43 -43.0406      44 -43.6649      45 -43.2510
      46 -43.1562      47 -43.3142      48 -43.7884      49 -43.8455      50 -43.5252
      51 -43.6154      52 -43.3746      53 -43.2497      54 -43.7713      55 -44.5579
      56 -44.0692      57-144.0391      58-144.3995      59-143.8213      60-143.9209
      61-144.3685      62-143.4603      63-143.8479      64-144.2888      65 -92.8888
      66 -92.6319      67 -92.7047      68 -92.4484      69 -93.0964      70 -92.8691
      71 -93.0399      72 -93.0450      73 -92.9914      74 -92.4402      75 -92.7131
      76 -93.3889      77 -92.7969      78 -93.3400      79 -92.8458      80 -93.5305

 k-point     2 :       0.3333    0.0000    0.0000
  band No.  band energies     occupation 
    270      -1.1673      2.00000
    271      -1.1435      2.00000
    272      -0.7477      2.00000
    273       1.6500      0.00000
    274       1.8775      0.00000
    275       1.9451      0.00000

 k-point     1 :       0.0000    0.0000    0.0000
  band No.  band energies     occupation 
    270      -1.1869      2.00000
    271      -1.1173      2.00000
    272      -0.8141      2.00000
    273       1.5928      0.00000
    274       1.8291      0.00000
    275       1.9257      0.00000
```

The potential at each atom's core, in eV, is compared with that at the same site of the crystal. The atoms marked as inner give the shift between the two zeros, and the others show how far the face's influence reaches.

| Atom | Height (Å) | In the slab | In the crystal | Shift | Inner |
| --- | --- | --- | --- | --- | --- |
| O 1 | −7.02 | −123.755 | −119.834 | −3.922 |  |
| O 2 | −6.83 | −123.083 | −119.625 | −3.458 |  |
| Sb 66 | −6.83 | −92.632 | −88.731 | −3.901 |  |
| Sb 65 | −6.81 | −92.889 | −88.846 | −4.043 |  |
| Mg 37 | −6.36 | −43.731 | −39.168 | −4.563 |  |
| O 3 | −6.15 | −123.273 | −119.823 | −3.450 |  |
| S 57 | −6.06 | −144.039 | −140.396 | −3.643 |  |
| O 4 | −5.60 | −123.609 | −120.034 | −3.575 |  |
| Mg 39 | −5.52 | −43.529 | −39.732 | −3.797 |  |
| S 58 | −5.50 | −144.399 | −140.396 | −4.003 |  |
| O 5 | −5.43 | −124.014 | −120.034 | −3.981 |  |
| Mg 40 | −5.38 | −42.956 | −39.168 | −3.788 |  |
| O 6 | −5.36 | −123.865 | −119.823 | −4.042 |  |
| Mg 38 | −5.15 | −43.787 | −39.732 | −4.055 |  |
| O 7 | −4.78 | −123.778 | −119.625 | −4.153 |  |
| O 8 | −4.61 | −123.581 | −119.834 | −3.748 |  |
| Sb 68 | −4.58 | −92.448 | −88.846 | −3.602 |  |
| Sb 67 | −4.49 | −92.705 | −88.731 | −3.973 |  |
| O 9 | −3.71 | −123.992 | −120.166 | −3.826 |  |
| O 10 | −3.70 | −124.234 | −120.272 | −3.962 |  |
| Mg 41 | −3.62 | −43.046 | −39.121 | −3.925 |  |
| Mg 42 | −3.56 | −43.342 | −39.268 | −4.074 |  |
| O 11 | −3.31 | −123.538 | −119.929 | −3.609 |  |
| Sb 69 | −3.25 | −93.096 | −89.099 | −3.998 |  |
| O 12 | −3.01 | −124.076 | −119.852 | −4.224 |  |
| Sb 70 | −2.82 | −92.869 | −88.992 | −3.877 |  |
| S 59 | −2.56 | −143.821 | −139.882 | −3.940 | yes |
| O 13 | −2.40 | −123.723 | −119.828 | −3.895 | yes |
| Mg 43 | −2.05 | −43.041 | −39.148 | −3.892 | yes |
| Mg 44 | −2.05 | −43.665 | −39.489 | −4.176 | yes |
| O 14 | −1.70 | −123.831 | −119.828 | −4.003 | yes |
| S 60 | −1.53 | −143.921 | −139.882 | −4.039 | yes |
| Sb 71 | −1.29 | −93.040 | −88.992 | −4.047 | yes |
| O 15 | −1.14 | −123.710 | −119.852 | −3.858 | yes |
| Sb 72 | −0.89 | −93.045 | −89.099 | −3.946 | yes |
| O 16 | −0.64 | −123.992 | −119.929 | −4.063 | yes |
| O 17 | −0.47 | −124.219 | −120.272 | −3.947 | yes |
| Mg 45 | −0.46 | −43.251 | −39.268 | −3.983 | yes |
| Mg 46 | −0.40 | −43.156 | −39.121 | −4.036 | yes |
| O 18 | −0.37 | −124.234 | −120.166 | −4.069 | yes |
| Sb 73 | 0.37 | −92.991 | −88.846 | −4.145 | yes |
| Sb 74 | 0.52 | −92.440 | −88.731 | −3.709 | yes |
| O 19 | 0.53 | −123.924 | −119.834 | −4.091 | yes |
| O 20 | 0.72 | −123.471 | −119.625 | −3.846 | yes |
| Mg 47 | 0.98 | −43.314 | −39.168 | −4.146 | yes |
| O 21 | 1.30 | −124.285 | −119.823 | −4.462 | yes |
| Mg 48 | 1.33 | −43.788 | −39.732 | −4.056 | yes |
| O 22 | 1.43 | −124.016 | −120.034 | −3.982 | yes |
| S 61 | 1.45 | −144.369 | −140.396 | −3.972 | yes |
| S 62 | 1.89 | −143.460 | −140.396 | −3.064 | yes |
| O 23 | 1.91 | −123.954 | −120.034 | −3.921 | yes |
| Mg 49 | 2.01 | −43.846 | −39.732 | −4.113 | yes |
| O 24 | 2.04 | −124.146 | −119.823 | −4.324 | yes |
| Mg 50 | 2.36 | −43.525 | −39.168 | −4.357 | yes |
| O 25 | 2.62 | −123.628 | −119.625 | −4.002 | yes |
| O 26 | 2.80 | −124.251 | −119.834 | −4.417 |  |
| Sb 75 | 2.80 | −92.713 | −88.731 | −3.982 |  |
| Sb 76 | 2.82 | −93.389 | −88.846 | −4.543 |  |
| Mg 51 | 3.68 | −43.615 | −39.121 | −4.495 |  |
| O 27 | 3.74 | −124.437 | −120.166 | −4.272 |  |
| Mg 52 | 3.76 | −43.375 | −39.268 | −4.106 |  |
| O 28 | 3.81 | −123.999 | −120.272 | −3.727 |  |
| O 29 | 4.20 | −125.135 | −119.929 | −5.206 |  |
| O 30 | 4.46 | −123.817 | −119.852 | −3.965 |  |
| Sb 78 | 4.61 | −93.340 | −88.992 | −4.348 |  |
| Sb 77 | 4.62 | −92.797 | −89.099 | −3.698 |  |
| S 63 | 4.90 | −143.848 | −139.882 | −3.966 |  |
| O 31 | 4.95 | −124.307 | −119.828 | −4.479 |  |
| Mg 54 | 5.47 | −43.771 | −39.489 | −4.282 |  |
| Mg 53 | 5.50 | −43.250 | −39.148 | −4.102 |  |
| O 32 | 5.71 | −123.920 | −119.828 | −4.093 |  |
| S 64 | 5.95 | −144.289 | −139.882 | −4.407 |  |
| Sb 80 | 6.03 | −93.531 | −89.099 | −4.432 |  |
| Sb 79 | 6.09 | −92.846 | −88.992 | −3.853 |  |
| O 33 | 6.31 | −124.050 | −119.852 | −4.198 |  |
| O 34 | 6.37 | −123.176 | −119.929 | −3.248 |  |
| Mg 55 | 6.69 | −44.558 | −39.268 | −5.289 |  |
| Mg 56 | 6.69 | −44.069 | −39.121 | −4.949 |  |
| O 35 | 6.93 | −124.241 | −120.272 | −3.969 |  |
| O 36 | 7.04 | −123.679 | −120.166 | −3.513 |  |

The 29 inner atoms' mean shift is −4.003 eV, with a scatter of 0.235 about a slope that, if it went on, would drop 0.07 eV from the middle to a side.

So the crystal's valence top lies at 2.934 + (−4.003) = −1.069 eV on the slab's zero. The ionisation energy is 4.375 − (−1.069) = 5.444 eV, as the mean of 5.74 below and 5.15 above. The electron affinity is that less the gap, 5.444 − 2.753 = 2.691 eV.

At each point of the relaxation the driver returned the mean vacuum level and the held cores' mean potential, in eV.

| Point | Vacuum | Cores | Difference |
| --- | --- | --- | --- |
| 1 | 4.372 | −100.208 | 104.580 |
| 2 | 4.375 | −100.200 | 104.575 |

For both energies the error in eV is 0.235 for the inner cores' scatter, 0.072 for the field inside, 0.005 for the last step of the relaxation and 0.012 for the mesh, which combine as √(0.235² + 0.072² + 0.005² + 0.012²) = 0.246, with the mesh's taken from (010). The slab's highest filled level lies 0.32 eV above the crystal's valence top. Within the atoms' spheres it is 34% O p, 28% S p and 16% Sb s, with 29% on the 41% of the atoms that lie within 2.5 Å of the outermost. The slab's lowest empty level lies 0.09 eV below the crystal's conduction bottom. Within the atoms' spheres it is 44% Sb p, 28% O p and 10% Sb d, with 50% on the 41% of the atoms that lie within 2.5 Å of the outermost.

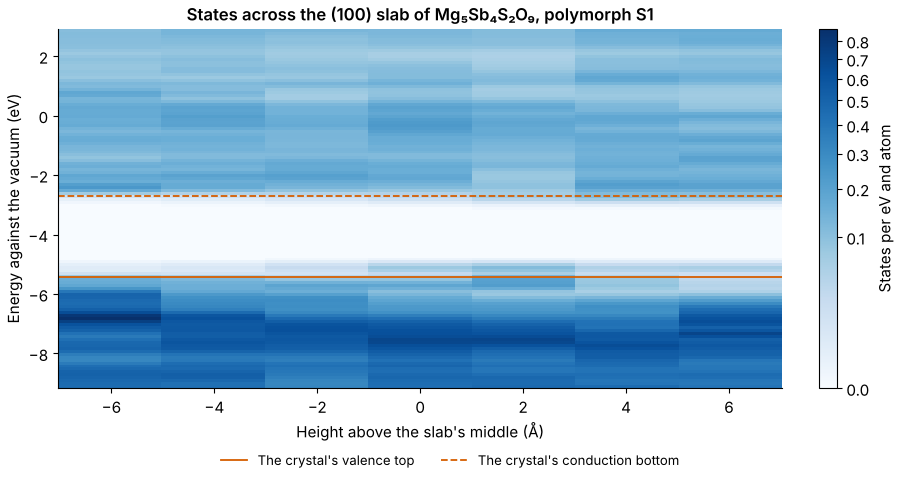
The density of states in slices across the (100) slab in r²SCAN+rVV10, counting only what lies within the atoms' spheres, with each atom shared between its two nearest slices. It comes from a 3×2×1 mesh with each level broadened by a Gaussian of 0.1 eV, so edges are blurred and a wide band can show false dips. The colour scale is stretched at its low end, so that faint states show.

These are the states per eV and atom near the edges, by slices of height in Å. Energies are in eV from the crystal's valence top.

| Energy | −7.0 to −5.0 | −5.0 to −3.0 | −3.0 to −1.0 | −1.0 to 1.0 | 1.0 to 3.0 | 3.0 to 5.0 | 5.0 to 7.0 |
| --- | --- | --- | --- | --- | --- | --- | --- |
| −2.48 | 0.452 | 0.499 | 0.480 | 0.550 | 0.467 | 0.552 | 0.516 |
| −2.28 | 0.482 | 0.575 | 0.540 | 0.634 | 0.612 | 0.646 | 0.574 |
| −2.08 | 0.427 | 0.575 | 0.579 | 0.701 | 0.712 | 0.562 | 0.521 |
| −1.88 | 0.421 | 0.540 | 0.593 | 0.629 | 0.606 | 0.569 | 0.706 |
| −1.68 | 0.552 | 0.566 | 0.622 | 0.588 | 0.548 | 0.412 | 0.519 |
| −1.48 | 0.748 | 0.581 | 0.538 | 0.509 | 0.442 | 0.418 | 0.641 |
| −1.28 | 0.811 | 0.586 | 0.384 | 0.352 | 0.310 | 0.310 | 0.564 |
| −1.08 | 0.522 | 0.350 | 0.277 | 0.238 | 0.234 | 0.272 | 0.446 |
| −0.88 | 0.452 | 0.302 | 0.281 | 0.211 | 0.201 | 0.244 | 0.293 |
| −0.68 | 0.490 | 0.272 | 0.276 | 0.166 | 0.113 | 0.129 | 0.161 |
| −0.48 | 0.390 | 0.174 | 0.152 | 0.105 | 0.089 | 0.060 | 0.053 |
| −0.28 | 0.182 | 0.153 | 0.192 | 0.185 | 0.218 | 0.091 | 0.046 |
| −0.08 | 0.152 | 0.122 | 0.088 | 0.090 | 0.203 | 0.080 | 0.034 |
| 0.12 | 0.016 | 0.014 | 0.014 | 0.029 | 0.060 | 0.026 | 0.019 |
| 0.32 | 0.005 | 0.009 | 0.027 | 0.078 | 0.113 | 0.052 | 0.058 |
| 0.52 | 0.000 | 0.001 | 0.003 | 0.008 | 0.012 | 0.005 | 0.006 |
| 0.72 | 0.000 | 0.000 | 0.000 | 0.000 | 0.000 | 0.000 | 0.000 |
| 0.92 | 0.000 | 0.000 | 0.000 | 0.000 | 0.000 | 0.000 | 0.000 |
| 1.32 | 0.000 | 0.000 | 0.000 | 0.000 | 0.000 | 0.000 | 0.000 |
| 1.52 | 0.000 | 0.000 | 0.000 | 0.000 | 0.000 | 0.000 | 0.000 |
| 1.72 | 0.000 | 0.000 | 0.000 | 0.000 | 0.000 | 0.000 | 0.000 |
| 1.92 | 0.000 | 0.000 | 0.000 | 0.000 | 0.000 | 0.000 | 0.000 |
| 2.12 | 0.000 | 0.000 | 0.000 | 0.000 | 0.000 | 0.000 | 0.000 |
| 2.32 | 0.000 | 0.000 | 0.000 | 0.000 | 0.000 | 0.000 | 0.000 |
| 2.52 | 0.000 | 0.001 | 0.002 | 0.005 | 0.011 | 0.019 | 0.017 |
| 2.72 | 0.015 | 0.015 | 0.021 | 0.034 | 0.067 | 0.113 | 0.099 |
| 2.92 | 0.170 | 0.116 | 0.093 | 0.082 | 0.074 | 0.150 | 0.146 |
| 3.12 | 0.212 | 0.165 | 0.144 | 0.133 | 0.096 | 0.214 | 0.198 |
| 3.32 | 0.168 | 0.182 | 0.198 | 0.177 | 0.080 | 0.155 | 0.156 |
| 3.52 | 0.144 | 0.162 | 0.185 | 0.157 | 0.085 | 0.135 | 0.135 |
| 3.72 | 0.154 | 0.141 | 0.166 | 0.166 | 0.127 | 0.168 | 0.145 |
| 3.92 | 0.108 | 0.138 | 0.154 | 0.134 | 0.112 | 0.149 | 0.194 |
| 4.12 | 0.103 | 0.116 | 0.117 | 0.117 | 0.108 | 0.140 | 0.170 |
| 4.32 | 0.126 | 0.140 | 0.131 | 0.147 | 0.125 | 0.150 | 0.142 |
| 4.52 | 0.147 | 0.143 | 0.121 | 0.155 | 0.133 | 0.152 | 0.159 |
| 4.72 | 0.158 | 0.157 | 0.131 | 0.163 | 0.153 | 0.170 | 0.177 |
| 4.92 | 0.124 | 0.132 | 0.127 | 0.204 | 0.166 | 0.141 | 0.122 |
| 5.12 | 0.164 | 0.198 | 0.167 | 0.233 | 0.179 | 0.149 | 0.114 |

### The (1 0 −2) face

The slab has 80 atoms in 2 repeats of the crystal, and as cut is 12.0 Å thick. No thicker one was run in DFT.

This is VASP's electrostatic energy of an electron, averaged over planes, on the slab's own zero. Each pair is a height above the slab's middle in Å and the energy in eV.

```
−12.67 3.706; −12.17 3.706; −11.67 3.706; −11.17 3.706; −10.67 3.706; −10.17 3.706; −9.67 3.706; −9.17 3.706; −8.67 3.706; −8.17 3.701; −7.67 3.682; −7.17 3.587; −6.67 3.159; −6.17 1.885; −5.67 1.163; −5.17 0.500; −4.67 −2.745; −4.17 −5.374; −3.67 −6.874; −3.17 −5.803; −2.67 −2.704; −2.17 −4.524; −1.67 −7.140; −1.17 −8.194; −0.67 −6.727; −0.17 −3.238; 0.33 −4.203; 0.83 −7.622; 1.33 −7.937; 1.83 −6.811; 2.33 −3.144; 2.83 −3.755; 3.33 −6.252; 3.83 −6.696; 4.33 −4.597; 4.83 −1.542; 5.33 0.938; 5.83 1.294; 6.33 2.286; 6.83 3.368; 7.33 3.635; 7.83 3.692; 8.33 3.704; 8.83 3.706; 9.33 3.706; 9.83 3.706; 10.33 3.706; 10.83 3.706; 11.33 3.706; 11.83 3.706; 12.33 3.706; 12.83 3.706
```

The vacuum level, read 1.5 Å from the cell's edge, is 3.706 eV. It changes by 0.000 eV over the next 0.7 Å inward.

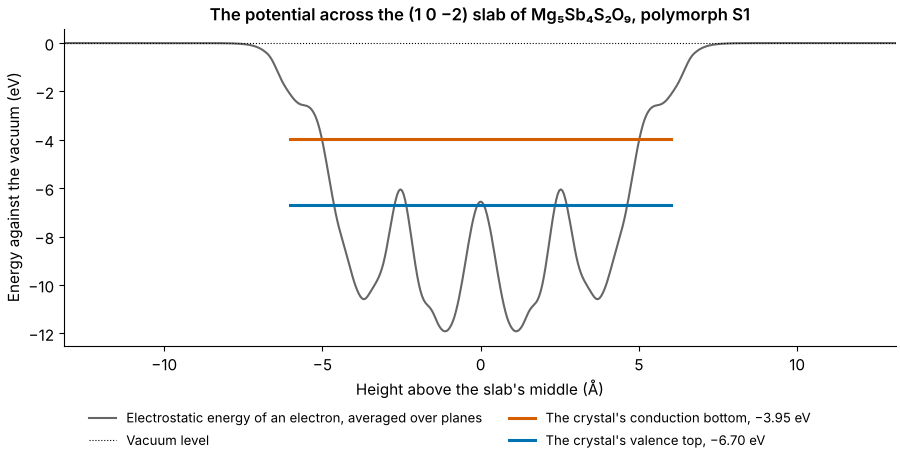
The potential across the (1 0 −2) slab in r²SCAN+rVV10, with the crystal's band edges placed on it.

VASP printed the potential at each atom's core, and the levels at the k-points of the slab's highest filled one and its lowest empty one:

```
 average (electrostatic) potential at core
       1-124.6224       2-125.0593       3-125.3095       4-125.6827       5-125.0785
       6-125.8120       7-125.6589       8-125.7140       9-125.7392      10-126.3197
      11-126.2395      12-125.4088      13-125.1542      14-125.7172      15-125.9429
      16-125.9787      17-126.1238      18-125.7297      19-125.7297      20-126.1238
      21-125.9787      22-125.9430      23-125.7172      24-125.1542      25-125.4087
      26-126.2395      27-126.3196      28-125.7392      29-125.7140      30-125.6589
      31-125.8120      32-125.0785      33-125.6827      34-125.3095      35-125.0593
      36-124.6224      37 -44.9571      38 -45.4807      39 -45.6101      40 -45.6210
      41 -45.4091      42 -45.0579      43 -44.9823      44 -45.5860      45 -45.3138
      46 -45.0342      47 -45.0342      48 -45.3137      49 -45.5860      50 -44.9823
      51 -45.4091      52 -45.0579      53 -45.6210      54 -45.6100      55 -45.4806
      56 -44.9571      57-144.8029      58-145.2514      59-146.3464      60-145.8937
      61-145.8937      62-146.3464      63-145.2514      64-144.8029      65 -94.3043
      66 -94.1988      67 -94.3014      68 -94.3974      69 -94.8574      70 -94.6155
      71 -95.0140      72 -95.0126      73 -95.0126      74 -95.0139      75 -94.6154
      76 -94.8574      77 -94.3974      78 -94.3013      79 -94.1988      80 -94.3044

 k-point     1 :       0.0000    0.0000    0.0000
  band No.  band energies     occupation 
    270      -2.5886      2.00000
    271      -2.3323      2.00000
    272      -2.3280      2.00000
    273      -0.0357      0.00000
    274       0.1539      0.00000
    275       0.3300      0.00000

 k-point     2 :       0.3333    0.0000    0.0000
  band No.  band energies     occupation 
    270      -2.6302      2.00000
    271      -2.3376      2.00000
    272      -2.3342      2.00000
    273      -0.0485      0.00000
    274       0.1713      0.00000
    275       0.2719      0.00000
```

The potential at each atom's core, in eV, is compared with that at the same site of the crystal. The atoms marked as inner give the shift between the two zeros, and the others show how far the face's influence reaches.

| Atom | Height (Å) | In the slab | In the crystal | Shift | Inner |
| --- | --- | --- | --- | --- | --- |
| S 57 | −6.04 | −144.803 | −139.882 | −4.921 |  |
| O 1 | −5.54 | −124.622 | −119.828 | −4.795 |  |
| O 2 | −4.70 | −125.059 | −119.823 | −5.237 |  |
| Sb 65 | −4.47 | −94.304 | −88.992 | −5.312 |  |
| Mg 37 | −4.40 | −44.957 | −39.121 | −5.836 |  |
| O 3 | −4.38 | −125.309 | −120.034 | −5.276 |  |
| Mg 38 | −4.35 | −45.481 | −39.268 | −6.212 |  |
| Sb 66 | −4.10 | −94.199 | −89.099 | −5.100 |  |
| O 4 | −3.82 | −125.683 | −119.852 | −5.831 |  |
| O 5 | −3.77 | −125.079 | −119.929 | −5.150 |  |
| Sb 67 | −3.73 | −94.301 | −88.846 | −5.455 |  |
| Mg 40 | −3.51 | −45.621 | −39.168 | −6.453 |  |
| Mg 39 | −3.50 | −45.610 | −39.732 | −5.878 |  |
| S 58 | −3.44 | −145.251 | −140.396 | −4.855 |  |
| Sb 68 | −3.43 | −94.397 | −88.731 | −5.666 |  |
| O 6 | −3.30 | −125.812 | −119.625 | −6.187 |  |
| O 7 | −3.02 | −125.659 | −119.834 | −5.825 |  |
| O 9 | −2.98 | −125.739 | −120.272 | −5.467 |  |
| O 8 | −2.92 | −125.714 | −120.166 | −5.548 |  |
| Mg 41 | −2.40 | −45.409 | −39.489 | −5.920 |  |
| Mg 42 | −2.39 | −45.058 | −39.148 | −5.910 |  |
| O 10 | −2.08 | −126.320 | −120.272 | −6.047 | yes |
| O 11 | −2.05 | −126.240 | −120.166 | −6.074 | yes |
| O 12 | −2.05 | −125.409 | −119.834 | −5.575 | yes |
| O 13 | −1.78 | −125.154 | −119.625 | −5.529 | yes |
| Sb 69 | −1.62 | −94.857 | −88.731 | −6.126 | yes |
| S 59 | −1.62 | −146.346 | −140.396 | −5.950 | yes |
| Mg 43 | −1.46 | −44.982 | −39.168 | −5.814 | yes |
| Sb 70 | −1.40 | −94.615 | −88.846 | −5.769 | yes |
| Mg 44 | −1.37 | −45.586 | −39.732 | −5.854 | yes |
| O 14 | −1.20 | −125.717 | −119.929 | −5.788 | yes |
| Sb 71 | −1.16 | −95.014 | −89.099 | −5.915 | yes |
| S 60 | −0.99 | −145.894 | −139.882 | −6.012 | yes |
| O 15 | −0.93 | −125.943 | −119.852 | −6.091 | yes |
| O 16 | −0.68 | −125.979 | −119.828 | −6.151 | yes |
| Sb 72 | −0.67 | −95.013 | −88.992 | −6.020 | yes |
| Mg 45 | −0.65 | −45.314 | −39.268 | −6.045 | yes |
| Mg 46 | −0.56 | −45.034 | −39.121 | −5.914 | yes |
| O 17 | −0.52 | −126.124 | −120.034 | −6.090 | yes |
| O 18 | −0.36 | −125.730 | −119.823 | −5.907 | yes |
| O 19 | 0.36 | −125.730 | −119.823 | −5.907 | yes |
| O 20 | 0.52 | −126.124 | −120.034 | −6.090 | yes |
| Mg 47 | 0.56 | −45.034 | −39.121 | −5.914 | yes |
| Mg 48 | 0.65 | −45.314 | −39.268 | −6.045 | yes |
| Sb 73 | 0.67 | −95.013 | −88.992 | −6.020 | yes |
| O 21 | 0.68 | −125.979 | −119.828 | −6.151 | yes |
| O 22 | 0.93 | −125.943 | −119.852 | −6.091 | yes |
| S 61 | 0.99 | −145.894 | −139.882 | −6.012 | yes |
| Sb 74 | 1.16 | −95.014 | −89.099 | −5.915 | yes |
| O 23 | 1.20 | −125.717 | −119.929 | −5.788 | yes |
| Mg 49 | 1.37 | −45.586 | −39.732 | −5.854 | yes |
| Sb 75 | 1.40 | −94.615 | −88.846 | −5.769 | yes |
| Mg 50 | 1.46 | −44.982 | −39.168 | −5.814 | yes |
| S 62 | 1.62 | −146.346 | −140.396 | −5.950 | yes |
| Sb 76 | 1.62 | −94.857 | −88.731 | −6.126 | yes |
| O 24 | 1.78 | −125.154 | −119.625 | −5.529 | yes |
| O 25 | 2.05 | −125.409 | −119.834 | −5.575 | yes |
| O 26 | 2.05 | −126.240 | −120.166 | −6.074 | yes |
| O 27 | 2.08 | −126.320 | −120.272 | −6.047 | yes |
| Mg 52 | 2.39 | −45.058 | −39.148 | −5.910 |  |
| Mg 51 | 2.40 | −45.409 | −39.489 | −5.920 |  |
| O 29 | 2.92 | −125.714 | −120.166 | −5.548 |  |
| O 28 | 2.98 | −125.739 | −120.272 | −5.467 |  |
| O 30 | 3.02 | −125.659 | −119.834 | −5.825 |  |
| O 31 | 3.30 | −125.812 | −119.625 | −6.187 |  |
| Sb 77 | 3.43 | −94.397 | −88.731 | −5.666 |  |
| S 63 | 3.44 | −145.251 | −140.396 | −4.855 |  |
| Mg 54 | 3.50 | −45.610 | −39.732 | −5.878 |  |
| Mg 53 | 3.51 | −45.621 | −39.168 | −6.453 |  |
| Sb 78 | 3.73 | −94.301 | −88.846 | −5.455 |  |
| O 32 | 3.77 | −125.079 | −119.929 | −5.150 |  |
| O 33 | 3.82 | −125.683 | −119.852 | −5.831 |  |
| Sb 79 | 4.10 | −94.199 | −89.099 | −5.100 |  |
| Mg 55 | 4.35 | −45.481 | −39.268 | −6.212 |  |
| O 34 | 4.38 | −125.309 | −120.034 | −5.276 |  |
| Mg 56 | 4.40 | −44.957 | −39.121 | −5.836 |  |
| Sb 80 | 4.47 | −94.304 | −88.992 | −5.312 |  |
| O 35 | 4.70 | −125.059 | −119.823 | −5.237 |  |
| O 36 | 5.54 | −124.622 | −119.828 | −4.795 |  |
| S 64 | 6.04 | −144.803 | −139.882 | −4.921 |  |

The 38 inner atoms' mean shift is −5.930 eV, with a scatter of 0.171.

So the crystal's valence top lies at 2.934 + (−5.930) = −2.996 eV on the slab's zero. The ionisation energy is 3.706 − (−2.996) = 6.702 eV. The electron affinity is that less the gap, 6.702 − 2.753 = 3.949 eV.

At each point of the relaxation the driver returned the mean vacuum level and the held cores' mean potential, in eV.

| Point | Vacuum | Cores | Difference |
| --- | --- | --- | --- |
| 1 | 3.707 | −104.496 | 108.203 |
| 2 | 3.706 | −104.488 | 108.194 |

For both energies the error in eV is 0.171 for the inner cores' scatter, 0.009 for the last step of the relaxation and 0.012 for the mesh, which combine as √(0.171² + 0.009² + 0.012²) = 0.172, with the mesh's taken from (010). The slab's highest filled level lies 0.67 eV above the crystal's valence top. Within the atoms' spheres it is 64% S p, 13% O p and 10% Sb p, with 72% on the 28% of the atoms that lie within 2.5 Å of the outermost. The slab's lowest empty level lies 0.19 eV above the crystal's conduction bottom. Within the atoms' spheres it is 52% Sb p, 23% O p and 7% Sb d, with 7% on the 28% of the atoms that lie within 2.5 Å of the outermost.

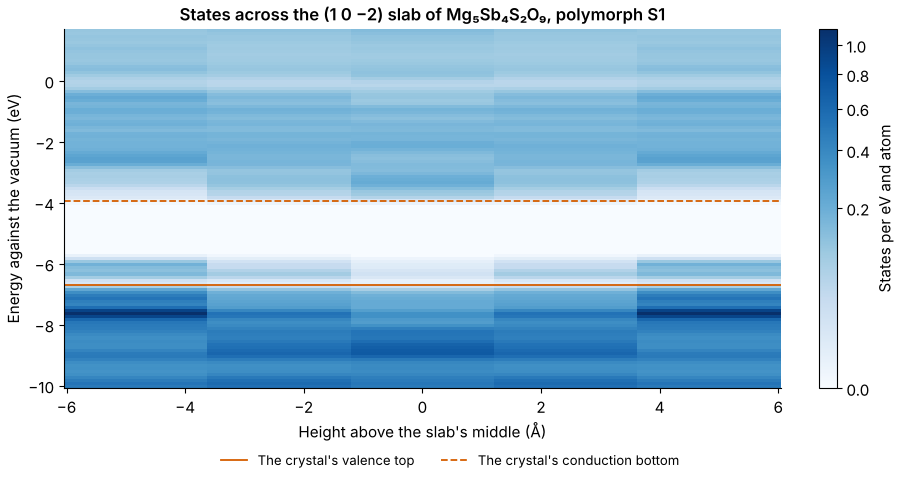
The density of states in slices across the (1 0 −2) slab in r²SCAN+rVV10, counting only what lies within the atoms' spheres, with each atom shared between its two nearest slices. It comes from a 3×1×1 mesh with each level broadened by a Gaussian of 0.1 eV, so edges are blurred and a wide band can show false dips. The colour scale is stretched at its low end, so that faint states show.

These are the states per eV and atom near the edges, by slices of height in Å, for the upper half of the slab. Energies are in eV from the crystal's valence top.

| Energy | −1.2 to 1.2 | 1.2 to 3.6 | 3.6 to 6.0 |
| --- | --- | --- | --- |
| −2.33 | 0.624 | 0.568 | 0.489 |
| −2.13 | 0.714 | 0.594 | 0.423 |
| −1.93 | 0.649 | 0.535 | 0.369 |
| −1.73 | 0.500 | 0.452 | 0.362 |
| −1.53 | 0.523 | 0.474 | 0.440 |
| −1.33 | 0.347 | 0.392 | 0.486 |
| −1.13 | 0.296 | 0.404 | 0.619 |
| −0.93 | 0.353 | 0.538 | 1.125 |
| −0.73 | 0.215 | 0.281 | 0.565 |
| −0.53 | 0.219 | 0.247 | 0.456 |
| −0.33 | 0.190 | 0.220 | 0.469 |
| −0.13 | 0.079 | 0.113 | 0.230 |
| 0.07 | 0.003 | 0.005 | 0.012 |
| 0.27 | 0.010 | 0.049 | 0.089 |
| 0.47 | 0.013 | 0.062 | 0.130 |
| 0.67 | 0.005 | 0.034 | 0.186 |
| 0.87 | 0.001 | 0.004 | 0.022 |
| 1.27 | 0.000 | 0.000 | 0.000 |
| 1.47 | 0.000 | 0.000 | 0.000 |
| 1.67 | 0.000 | 0.000 | 0.000 |
| 1.87 | 0.000 | 0.000 | 0.000 |
| 2.07 | 0.000 | 0.000 | 0.000 |
| 2.27 | 0.000 | 0.000 | 0.000 |
| 2.47 | 0.000 | 0.000 | 0.000 |
| 2.67 | 0.001 | 0.001 | 0.000 |
| 2.87 | 0.060 | 0.036 | 0.008 |
| 3.07 | 0.105 | 0.061 | 0.015 |
| 3.27 | 0.190 | 0.111 | 0.050 |
| 3.47 | 0.205 | 0.127 | 0.074 |
| 3.67 | 0.162 | 0.113 | 0.077 |
| 3.87 | 0.147 | 0.137 | 0.134 |
| 4.07 | 0.137 | 0.171 | 0.257 |
| 4.27 | 0.136 | 0.165 | 0.241 |
| 4.47 | 0.177 | 0.183 | 0.191 |
| 4.67 | 0.197 | 0.180 | 0.181 |
| 4.87 | 0.172 | 0.174 | 0.185 |
| 5.07 | 0.154 | 0.147 | 0.151 |

### The hybrid's correction

A semilocal functional usually puts a crystal's filled levels too high and its gap too narrow. The effect of the hybrid HSE06 is found on a thin slab of 40 atoms cut on (010) and relaxed in PET-MAD, and on the crystal. Each is run in both functionals at one geometry, cutoff (500 eV) and mesh, so that those errors cancel. The slab gives the move of the valence top against the vacuum, and the crystal the change of the gap.

The thin slab in r²SCAN+rVV10, with its cycles, its levels at the two edges and its planar average:

```
       N       E                     dE             d eps       ncg     rms          rms(c)
DAV:   1    -0.455944241168E+03   -0.45594E+03   -0.84268E+00  2640   0.210E+01    0.236E+00
DAV:   2    -0.455959044430E+03   -0.14803E-01   -0.64911E-01  2820   0.603E+00    0.211E+00
DAV:   3    -0.455924893044E+03    0.34151E-01   -0.12913E-01  2865   0.379E+00    0.144E+00
DAV:   4    -0.455926175408E+03   -0.12824E-02   -0.13780E-01  2880   0.306E+00    0.956E-01
DAV:   5    -0.455914375268E+03    0.11800E-01   -0.29741E-02  2730   0.203E+00    0.372E-01
DAV:   6    -0.455915142737E+03   -0.76747E-03   -0.74709E-03  2760   0.442E-01    0.232E-01
DAV:   7    -0.455915299425E+03   -0.15669E-03   -0.12395E-03  2790   0.337E-01    0.162E-01
DAV:   8    -0.455915420403E+03   -0.12098E-03   -0.20436E-03  2775   0.383E-01    0.619E-02
DAV:   9    -0.455915583654E+03   -0.16325E-03   -0.52566E-04  2400   0.147E-01    0.469E-02
DAV:  10    -0.455915541308E+03    0.42346E-04   -0.41681E-04  1980   0.105E-01    0.337E-02
DAV:  11    -0.455915644663E+03   -0.10335E-03   -0.29745E-04  2490   0.890E-02    0.375E-02
DAV:  12    -0.455915700957E+03   -0.56295E-04   -0.23252E-04  2220   0.845E-02    0.330E-02
DAV:  13    -0.455915781277E+03   -0.80319E-04   -0.11930E-04  1725   0.566E-02    0.171E-02
DAV:  14    -0.455915760196E+03    0.21080E-04   -0.19782E-04  2145   0.884E-02    0.155E-02
DAV:  15    -0.455915745498E+03    0.14698E-04   -0.49458E-05  1485   0.569E-02    0.114E-02
DAV:  16    -0.455915775301E+03   -0.29802E-04   -0.44002E-05  1545   0.578E-02    0.584E-03
DAV:  17    -0.455915880952E+03   -0.10565E-03   -0.43466E-05  1560   0.536E-02    0.983E-03
DAV:  18    -0.455915955962E+03   -0.75010E-04   -0.68154E-06  1260   0.463E-02    0.639E-03
DAV:  19    -0.455916011198E+03   -0.55236E-04   -0.13142E-05  1290   0.402E-02    0.351E-03
DAV:  20    -0.455916151140E+03   -0.13994E-03   -0.86679E-06  1260   0.510E-02    0.420E-03
DAV:  21    -0.455916298465E+03   -0.14732E-03   -0.24111E-05  1380   0.377E-02    0.429E-03
DAV:  22    -0.455916308281E+03   -0.98167E-05   -0.43258E-06  1260   0.382E-02
   1 F= -.45591631E+03 E0= -.45591631E+03  d E =-.302963E-24

 k-point     2 :       0.5000    0.0000    0.0000
  band No.  band energies     occupation 
    134      -3.1652      2.00000
    135      -2.8530      2.00000
    136      -2.6877      2.00000
    137       0.4228      0.00000
    138       0.4921      0.00000
    139       0.7694      0.00000

−10.78 3.037; −10.28 3.037; −9.78 3.037; −9.28 3.038; −8.78 3.038; −8.28 3.038; −7.78 3.038; −7.28 3.038; −6.78 3.037; −6.28 3.030; −5.78 3.002; −5.28 2.871; −4.78 2.302; −4.28 0.410; −3.78 −0.336; −3.28 −1.600; −2.78 −4.994; −2.28 −7.235; −1.78 −4.680; −1.28 −7.938; −0.78 −8.115; −0.28 −5.372; 0.22 −5.437; 0.72 −7.524; 1.22 −8.601; 1.72 −4.451; 2.22 −7.161; 2.72 −5.363; 3.22 −1.889; 3.72 −0.353; 4.22 0.241; 4.72 2.181; 5.22 2.843; 5.72 2.996; 6.22 3.029; 6.72 3.036; 7.22 3.038; 7.72 3.038; 8.22 3.038; 8.72 3.038; 9.22 3.038; 9.72 3.037; 10.22 3.037; 10.72 3.037
```

The crystal in r²SCAN+rVV10:

```
       N       E                     dE             d eps       ncg     rms          rms(c)
DAV:   1    -0.458027056084E+03   -0.45803E+03   -0.73721E+00  4950   0.220E+01    0.228E+00
DAV:   2    -0.458032531599E+03   -0.54755E-02   -0.56490E-01  5565   0.700E+00    0.155E+00
DAV:   3    -0.458035890295E+03   -0.33587E-02   -0.13738E-01  5745   0.389E+00    0.835E-01
DAV:   4    -0.458033441841E+03    0.24485E-02   -0.18549E-02  5415   0.170E+00    0.489E-01
DAV:   5    -0.458033426224E+03    0.15616E-04   -0.36227E-03  5760   0.650E-01    0.117E-01
DAV:   6    -0.458033408455E+03    0.17769E-04   -0.47891E-04  5220   0.328E-01    0.918E-02
DAV:   7    -0.458033384295E+03    0.24160E-04   -0.16376E-04  4380   0.907E-02    0.193E-02
DAV:   8    -0.458033373224E+03    0.11071E-04   -0.11231E-05  2160   0.641E-02
   1 F= -.45803337E+03 E0= -.45803337E+03  d E =-.265525E-22

 k-point     4 :       0.3333    0.5000    0.0000
  band No.  band energies     occupation 
    134       2.4652      2.00000
    135       2.6123      2.00000
    136       2.9206      2.00000
    137       5.8342      0.00000
    138       6.0195      0.00000
    139       6.1692      0.00000

 k-point     8 :       0.3333    0.5000    0.5000
  band No.  band energies     occupation 
    134       2.4650      2.00000
    135       2.6079      2.00000
    136       2.9029      2.00000
    137       5.6712      0.00000
    138       5.9950      0.00000
    139       6.2461      0.00000
```

The thin slab in HSE06, with its cycles, its levels at the two edges and its planar average:

```
       N       E                     dE             d eps       ncg     rms          rms(c)
DAV:   1    -0.275672779338E+03   -0.27567E+03   -0.64090E+00  2610   0.240E+01    0.312E+00
DAV:   2    -0.275806268156E+03   -0.13349E+00   -0.86720E-01  2775   0.544E+00    0.290E+00
DAV:   3    -0.275769241934E+03    0.37026E-01   -0.60073E-02  2850   0.275E+00    0.203E+00
DAV:   4    -0.275764604810E+03    0.46371E-02   -0.14644E-01  2880   0.450E+00    0.708E-01
DAV:   5    -0.275751546612E+03    0.13058E-01   -0.28699E-02  2610   0.222E+00    0.385E-01
DAV:   6    -0.275751941532E+03   -0.39492E-03   -0.35418E-02  2835   0.139E+00    0.276E-01
DAV:   7    -0.275751585997E+03    0.35554E-03   -0.71577E-03  2760   0.106E+00    0.192E-01
DAV:   8    -0.275752077658E+03   -0.49166E-03   -0.27002E-03  2760   0.187E-01    0.175E-01
DAV:   9    -0.275751827407E+03    0.25025E-03   -0.10710E-04  2400   0.128E-01    0.127E-01
DAV:  10    -0.275751526677E+03    0.30073E-03   -0.12785E-03  2505   0.288E-01    0.192E-02
DAV:  11    -0.275751608289E+03   -0.81611E-04   -0.20271E-04  2340   0.554E-02    0.116E-02
DAV:  12    -0.275751612374E+03   -0.40858E-05   -0.74450E-06  1305   0.477E-02    0.110E-02
DAV:  13    -0.275751617467E+03   -0.50922E-05   -0.36368E-05  1755   0.352E-02    0.178E-02
DAV:  14    -0.275751636432E+03   -0.18965E-04   -0.42203E-05  1800   0.452E-02    0.306E-02
DAV:  15    -0.275751645751E+03   -0.93192E-05   -0.12335E-05  1395   0.521E-02    0.345E-02
DAV:  16    -0.275751635650E+03    0.10101E-04   -0.25556E-05  1710   0.437E-02    0.317E-02
DAV:  17    -0.275751628748E+03    0.69024E-05   -0.33699E-06  1125   0.277E-02    0.278E-02
DAV:  18    -0.275751628490E+03    0.25787E-06   -0.30325E-06  1080   0.295E-02
   1 F= -.27575163E+03 E0= -.27575163E+03  d E =-.518968E-23

 k-point     2 :       0.5000    0.0000    0.0000
  band No.  band energies     occupation 
    134      -3.6203      2.00000
    135      -3.2082      2.00000
    136      -3.0344      2.00000
    137       0.6826      0.00000
    138       0.7507      0.00000
    139       1.0331      0.00000

−10.78 3.009; −10.28 3.009; −9.78 3.009; −9.28 3.010; −8.78 3.010; −8.28 3.010; −7.78 3.010; −7.28 3.010; −6.78 3.009; −6.28 3.003; −5.78 2.974; −5.28 2.842; −4.78 2.270; −4.28 0.384; −3.78 −0.369; −3.28 −1.633; −2.78 −5.016; −2.28 −7.214; −1.78 −4.624; −1.28 −7.826; −0.78 −7.976; −0.28 −5.209; 0.22 −5.274; 0.72 −7.385; 1.22 −8.472; 1.72 −4.387; 2.22 −7.145; 2.72 −5.383; 3.22 −1.924; 3.72 −0.388; 4.22 0.215; 4.72 2.152; 5.22 2.814; 5.72 2.968; 6.22 3.002; 6.72 3.009; 7.22 3.010; 7.72 3.010; 8.22 3.010; 8.72 3.010; 9.22 3.010; 9.72 3.010; 10.22 3.009; 10.72 3.009
```

The crystal in HSE06:

```
       N       E                     dE             d eps       ncg     rms          rms(c)
DAV:   1    -0.276095739205E+03   -0.27610E+03   -0.59911E+00  5440   0.242E+01    0.314E+00
DAV:   2    -0.276212294880E+03   -0.11656E+00   -0.75272E-01  5440   0.446E+00    0.287E+00
DAV:   3    -0.276153097638E+03    0.59197E-01   -0.92803E-02  5740   0.467E+00    0.158E+00
DAV:   4    -0.276163744117E+03   -0.10646E-01   -0.94323E-02  5760   0.318E+00    0.856E-01
DAV:   5    -0.276147208633E+03    0.16535E-01   -0.54627E-02  5460   0.311E+00    0.295E-01
DAV:   6    -0.276149141894E+03   -0.19333E-02   -0.91335E-03  5200   0.526E-01    0.191E-01
DAV:   7    -0.276149142715E+03   -0.82102E-06   -0.87496E-04  5520   0.306E-01    0.559E-02
DAV:   8    -0.276149154756E+03   -0.12041E-04   -0.10688E-04  4780   0.788E-02    0.229E-02
DAV:   9    -0.276149151268E+03    0.34881E-05   -0.36251E-05  3780   0.768E-02
   1 F= -.27614915E+03 E0= -.27614915E+03  d E =-.914957E-16

 k-point     4 :       0.3333    0.5000    0.0000
  band No.  band energies     occupation 
    134       2.0164      2.00000
    135       2.2109      2.00000
    136       2.5405      2.00000
    137       6.0585      0.00000
    138       6.2771      0.00000
    139       6.4263      0.00000

 k-point     8 :       0.3333    0.5000    0.5000
  band No.  band energies     occupation 
    134       2.0183      2.00000
    135       2.2116      2.00000
    136       2.5229      2.00000
    137       5.8945      0.00000
    138       6.2417      0.00000
    139       6.5207      0.00000
```

| eV | r²SCAN+rVV10 | HSE06 |
| --- | --- | --- |
| Slab (2×2×1): vacuum level | 3.037 | 3.009 |
| Slab: highest filled level | −2.688 | −3.034 |
| Slab: their difference | 5.725 | 6.043 |
| Crystal (3×2×2): highest filled level | 2.921 | 2.541 |
| Crystal: lowest empty level | 5.671 | 5.894 |
| Crystal: gap on that mesh | 2.750 | 3.353 |

HSE06 changes the ionisation energy by 6.043 − 5.725 = +0.318 eV, and the gap by +0.603 eV, to 3.36. The electron affinity therefore changes by −0.285 eV. These changes are applied to every face, which assumes that the thin slab's levels respond as the crystal's do. As a test, the thin slab's own gap goes from 3.111 to 3.717 eV, a change that differs from the crystal's by 0.003 eV. That is taken as the error of the shift, though it tests the gap and not the valence top alone.

### The alignment

| Face | Ionisation energy, r²SCAN+rVV10 (eV) | Electron affinity (eV) | Ionisation energy, shifted by HSE06 (eV) | Electron affinity (eV) |
| --- | --- | --- | --- | --- |
| (010) | 5.84 | 3.08 | 6.15 | 2.80 |
| (100) | 5.44 | 2.69 | 5.76 | 2.41 |
| (1 0 −2) | 6.70 | 3.95 | 7.02 | 3.66 |

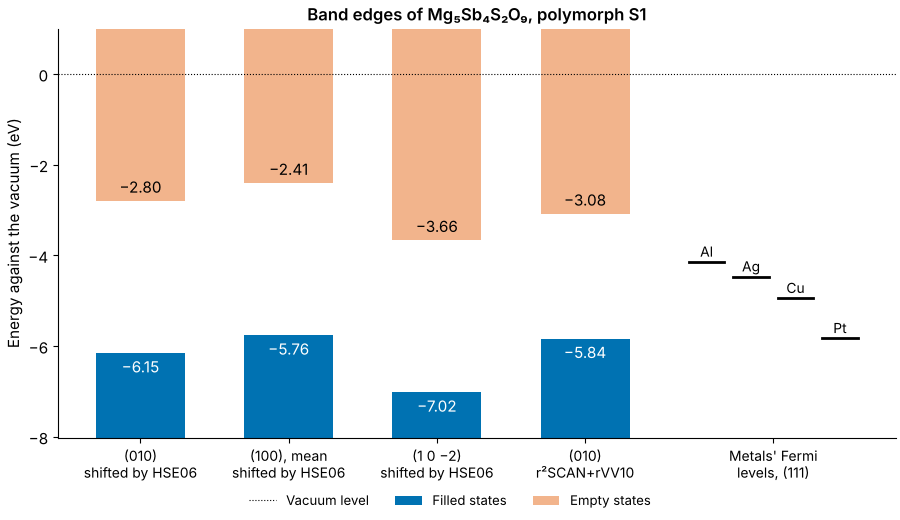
The band edges against the vacuum, face by face, beside the Fermi levels of metals as calculated in r²SCAN+rVV10. A mean is that of a slab's two unlike sides.

In r²SCAN+rVV10 the (010) slab has no state as much as 0.15 eV inside the crystal's gap, on its k-mesh.

By the Schottky–Mott rule a metal of work function Φ has a barrier of Φ less the affinity for electrons, and of the ionisation energy less Φ for holes. A negative barrier means that carriers spill in. Real interfaces have states of their own, which draw the barriers toward a common value. The metals' work functions come from (111) slabs, calculated in r²SCAN+rVV10 by the same method. For each, the Fermi level and the planar average were:

```
Al, 9 layers, 20×20×1 mesh

 E-fermi :   4.0038     XC(G=0):  -7.6679     alpha+bet : -9.9940

−14.64 8.146; −13.14 8.146; −11.64 8.032; −10.14 3.371; −8.64 −3.695; −7.14 −11.490; −5.64 3.044; −4.14 −6.661; −2.64 −9.401; −1.14 3.188; 0.36 −9.142; 1.86 −6.858; 3.36 3.047; 4.86 −11.383; 6.36 −4.547; 7.86 2.814; 9.36 −13.411; 10.86 7.278; 12.36 8.130; 13.86 8.147; 15.36 8.145
```

So Al has 8.146 − (4.004) = 4.14 eV.

```
Ag, 9 layers, 20×20×1 mesh

 E-fermi :   3.0705     XC(G=0):  -8.9833     alpha+bet : -6.3007

−15.12 7.538; −13.62 7.537; −12.12 7.489; −10.62 5.384; −9.12 −10.134; −7.62 −4.396; −6.12 2.654; −4.62 −13.264; −3.12 0.235; −1.62 −0.237; −0.12 −13.071; 1.38 2.918; 2.88 −5.026; 4.38 −9.917; 5.88 3.656; 7.38 −9.875; 8.88 −4.741; 10.38 3.585; 11.88 7.450; 13.38 7.536; 14.88 7.538
```

So Ag has 7.538 − (3.070) = 4.47 eV.

```
Cu, 10 layers, 22×22×1 mesh

 E-fermi :   1.7365     XC(G=0):  -9.4817     alpha+bet : -7.3724

−14.81 6.679; −13.31 6.674; −11.81 6.627; −10.31 4.255; −8.81 −5.879; −7.31 −8.695; −5.81 −1.137; −4.31 0.255; −2.81 −7.567; −1.31 −7.301; 0.19 0.661; 1.69 −1.623; 3.19 −9.003; 4.69 −5.147; 6.19 1.355; 7.69 −3.765; 9.19 −9.046; 10.69 5.743; 12.19 6.656; 13.69 6.675; 15.19 6.680
```

So Cu has 6.679 − (1.736) = 4.94 eV.

```
Pt, 9 layers, 20×20×1 mesh

 E-fermi :   4.3449     XC(G=0): -10.1580     alpha+bet : -9.2344

−14.69 10.172; −13.19 10.170; −11.69 10.127; −10.19 6.765; −8.69 −10.223; −7.19 −10.721; −5.69 3.965; −4.19 −12.144; −2.69 −10.215; −1.19 3.995; 0.31 −12.902; 1.81 −9.117; 3.31 3.831; 4.81 −13.684; 6.31 −8.427; 7.81 4.113; 9.31 −14.334; 10.81 9.616; 12.31 10.164; 13.81 10.171; 15.31 10.172
```

So Pt has 10.172 − (4.345) = 5.83 eV.

The barriers are those on (010) in the HSE06-shifted levels, whose ionisation energy is 6.15 eV and affinity 2.80 eV. Another face's differ as its edges do.

| Metal | Φ on (111) (eV) | Barrier for electrons (eV) | Barrier for holes (eV) |
| --- | --- | --- | --- |
| Al | 4.14 | 1.34 | 2.01 |
| Ag | 4.47 | 1.67 | 1.69 |
| Cu | 4.94 | 2.15 | 1.21 |
| Pt | 5.83 | 3.03 | 0.33 |

### Wall times

VASP, r²SCAN+rVV10: the crystal of 40 atoms on a 3×3×3 mesh took 22 minutes on a machine with 16 CPU cores. VASP, HSE06 and r²SCAN+rVV10 together: the crystal of 40 atoms on a 3×2×2 mesh took 24 minutes on a machine with 60 CPU cores. VASP, HSE06 and r²SCAN+rVV10 together: the thin slab of 40 atoms on a 2×2×1 mesh took 51 minutes on half of a machine with 60 CPU cores.

### Result

On (010), the lowest of the faces that give band edges in DFT, the ionisation energy is 6.15 ± 0.06 eV and the electron affinity 2.80 ± 0.06 eV in the HSE06-shifted levels, with a gap of 3.36 eV. The error in eV is 0.058 for the inner cores' scatter, 0.021 for the last step of the relaxation, 0.012 for the mesh and 0.003 for the hybrid's shift, which combine as √(0.058² + 0.021² + 0.012² + 0.003²) = 0.063, and leaves out the functional's own. In r²SCAN+rVV10 they are 5.84 and 3.08 eV, which shows how much the functional matters. In the HSE06-shifted levels they are 5.76 and 2.41 eV on (100) and 7.02 and 3.66 eV on (1 0 −2).

By the Schottky–Mott rule, which ignores the interface's own states, the barrier for electrons from Al is 1.34 eV, and that for holes from Pt is 0.33 eV. Water's redox levels weren't simulated, so nothing is claimed about splitting it.

### Limits

The faces are clean and in vacuum. Water, adsorbates or another termination add dipoles, which would move these levels. Spin–orbit coupling is left out, and would move an edge that lies on a heavy element.

## Adsorption of small molecules on Mg₅Sb₄S₂O₉, polymorph S1

### Set-up

The slabs are cut from polymorph S1, as DFT relaxed it. Its indices are those of the surface energies.

The adsorption energy is E = E_both − E_slab − E_molecule, which is negative where the molecule binds. It bears on how the crystal takes to air, and on its use as a sensor or a catalyst.

The face is (010), on its best cut. It is in a slab of 80 atoms whose surface cell is 7.97 by 10.86 Å at 73.3°, with one molecule in it. The sites are searched in PET-MAD, an open machine-learned potential trained on r²SCAN, with the D3 dispersion correction added. In each try the molecule is turned at random, lowered at a random place until it touches, and relaxed together with 18 of the slab's atoms. Those over 4 Å under the top are held. Water is also started split, as OH and H. A molecule counts as split if its own bonds have changed. After each try the molecule is taken away and the face relaxed again. If that lies over 0.05 eV under the clean face, the molecule has also set off a change of the face, and E_slab is the changed face's energy. A try doesn't count if it gains over 6 eV, if it only swaps an H with the slab, or if the molecule or a piece of it ends over 4.5 Å from the slab.

### The search

PET-MAD returned −507.1402 eV for the clean slab, and the following for the molecules alone.

| Molecule | Energy (eV) | Bonds (Å) |
| --- | --- | --- |
| H₂O | −15.3019 | O–H 0.96, O–H 0.96 |
| CO₂ | −24.7570 | C–O 1.16, C–O 1.16 |
| CO | −16.0395 | O–C 1.13 |
| NH₃ | −20.7768 | N–H 1.01, N–H 1.01, N–H 1.01 |

#### H₂O

The contacts are the shortest distance from each of the molecule's elements to the slab, and name the molecule's atom first. The height is its mean above the face's outermost atom.

| Started | Ended | Energy (eV) | E_slab (eV) | Adsorption energy (eV) | Its bonds (Å) | Closest contacts (Å) | Height (Å) | Face's largest move (Å) | Counts |
| --- | --- | --- | --- | --- | --- | --- | --- | --- | --- |
| whole | whole | −523.4276 | −507.1402 | −0.985 | O–H 0.96, O–H 0.98 | O–Mg 2.23, H–S 2.28 | −0.85 | 0.19 | yes |
| whole | whole | −523.4275 | −507.1402 | −0.985 | O–H 0.96, O–H 0.98 | O–Mg 2.22, H–S 2.28 | −0.85 | 0.19 | yes |
| whole | whole | −523.4269 | −507.1402 | −0.985 | O–H 0.96, O–H 0.98 | O–Mg 2.23, H–S 2.30 | −0.84 | 0.19 | yes |
| whole | whole | −523.0391 | −507.1402 | −0.597 | O–H 0.97, O–H 0.97 | H–O 1.95, O–O 2.87 | −0.68 | 0.08 | yes |
| split | whole | −523.0385 | −507.1402 | −0.596 | O–H 0.97, O–H 0.97 | H–O 1.94, O–O 2.87 | −0.72 | 0.09 | yes |
| whole | whole | −523.0333 | −507.1402 | −0.591 | O–H 0.96, O–H 0.98 | H–S 2.34, O–Sb 3.21 | 0.18 | 0.09 | yes |
| whole | whole | −523.0316 | −507.1402 | −0.589 | O–H 0.96, O–H 0.98 | H–S 2.34, O–Sb 3.17 | 0.23 | 0.07 | yes |
| split | whole | −522.9350 | −507.1402 | −0.493 | O–H 0.97, O–H 0.98 | H–O 1.76, O–O 2.74 | −0.38 | 0.24 | yes |
| whole | whole | −522.9147 | −507.1402 | −0.473 | O–H 0.96, O–H 0.97 | H–S 2.30, O–Sb 3.06 | 0.52 | 0.22 | yes |
| whole | whole | −522.9141 | −507.1402 | −0.472 | O–H 0.96, O–H 0.97 | H–S 2.28, O–Sb 3.06 | 0.54 | 0.22 | yes |
| whole | whole | −522.8871 | −507.1402 | −0.445 | O–H 0.96, O–H 0.97 | H–S 2.46, O–Sb 3.00 | 0.01 | 0.13 | yes |
| split | split | −522.7684 | −507.1402 | −0.326 | O–H 0.96 | H–O 0.96, O–Sb 2.09 | −1.12 | 0.43 | yes |
| whole | whole | −522.7634 | −507.1402 | −0.321 | O–H 0.96, O–H 0.97 | H–Sb 2.69, O–Sb 3.20 | 0.44 | 0.10 | yes |
| whole | whole | −522.7461 | −507.1402 | −0.304 | O–H 0.96, O–H 0.97 | H–S 2.39, O–S 3.18 | 0.84 | 0.13 | yes |
| whole | whole | −522.7167 | −507.1402 | −0.275 | O–H 0.96, O–H 0.97 | H–S 2.71, O–S 3.56 | 1.27 | 0.08 | yes, though still falling |
| whole | whole | −522.7117 | −507.1402 | −0.270 | O–H 0.96, O–H 0.96 | H–Sb 2.75, O–Sb 3.32 | 0.70 | 0.12 | yes |
| whole | whole | −522.6032 | −507.1402 | −0.161 | O–H 0.96, O–H 0.96 | O–Sb 3.50, H–Sb 3.94 | 1.79 | 0.11 | yes |
| split | split | −522.4682 | −507.1402 | −0.026 | O–H 0.98 | H–S 1.34, O–Sb 2.13 | 0.42 | 2.98 | yes |
| split | split | −522.1104 | −507.1402 | 0.332 | O–H 0.96 | H–S 1.35, O–Sb 2.10 | 0.00 | 0.54 | yes |
| split | split | −522.0728 | −507.1402 | 0.369 | O–H 0.96 | H–S 1.35, O–Mg 2.02 | −1.02 | 0.39 | yes |
| split | split | −521.8333 | −507.1402 | 0.609 | O–H 0.98 | H–S 1.35, O–Sb 2.12 | −0.90 | 0.29 | yes |
| split | split | −521.6422 | −507.1402 | 0.800 | O–H 0.96 | H–O 0.97, O–Mg 2.06 | −1.30 | 0.51 | yes, though still falling |
| split | split | −521.3203 | −507.1402 | 1.122 | O–H 0.97 | H–Sb 1.71, O–Sb 1.99 | −0.84 | 0.09 | yes |
| split | split | −521.1275 | −507.1402 | 1.315 | O–H 0.96 | H–Sb 1.71, O–Sb 1.99 | −0.50 | 0.09 | yes |
| split | split | −520.9918 | −507.1402 | 1.450 | O–H 0.96 | H–Sb 1.70, O–Sb 1.98 | −0.59 | 0.13 | yes |
| split | split | −520.0948 | −507.1402 | 2.347 | O–H 0.98 | O–S 1.70, H–Sb 1.72 | −0.64 | 1.27 | yes |
| split | split | −519.2677 | −507.1402 | 3.174 | O–H 0.97 | H–Sb 1.70, O–Sb 2.08 | −1.00 | 0.47 | yes |
| split | split | −518.5941 | −507.1402 | 3.848 | O–H 0.96 | H–Sb 1.82, O–Sb 2.18 | −0.13 | 0.32 | yes, though still falling |

#### CO₂

| Started | Ended | Energy (eV) | E_slab (eV) | Adsorption energy (eV) | Its bonds (Å) | Closest contacts (Å) | Height (Å) | Face's largest move (Å) | Counts |
| --- | --- | --- | --- | --- | --- | --- | --- | --- | --- |
| whole | whole | −532.5118 | −507.1402 | −0.615 | C–O 1.15, C–O 1.17 | O–Mg 2.61, C–S 3.29 | 0.16 | 0.14 | yes |
| whole | whole | −532.5115 | −507.1402 | −0.614 | C–O 1.15, C–O 1.17 | O–Mg 2.60, C–S 3.29 | 0.15 | 0.14 | yes |
| whole | whole | −532.5109 | −507.1402 | −0.614 | C–O 1.15, C–O 1.17 | O–Mg 2.64, C–S 3.29 | 0.21 | 0.13 | yes |
| whole | whole | −532.3609 | −507.1402 | −0.464 | C–O 1.16, C–O 1.16 | C–S 3.26, O–S 3.48 | 0.98 | 0.22 | yes |
| whole | whole | −532.3350 | −507.1402 | −0.438 | C–O 1.16, C–O 1.16 | C–S 3.36, O–Sb 3.46 | 1.26 | 0.15 | yes |
| whole | whole | −532.3274 | −507.1402 | −0.430 | C–O 1.16, C–O 1.16 | O–Sb 3.46, C–S 3.58 | 0.98 | 0.06 | yes |
| whole | whole | −532.3162 | −507.1402 | −0.419 | C–O 1.16, C–O 1.16 | O–Sb 3.52, C–S 3.60 | 1.53 | 0.16 | yes |
| whole | whole | −532.3161 | −507.1402 | −0.419 | C–O 1.16, C–O 1.16 | O–Sb 3.52, C–S 3.69 | 1.49 | 0.14 | yes |
| whole | whole | −532.3126 | −507.1402 | −0.415 | C–O 1.16, C–O 1.16 | O–Sb 3.41, C–S 3.75 | 1.44 | 0.11 | yes |
| whole | whole | −532.2630 | −507.1402 | −0.366 | C–O 1.16, C–O 1.16 | O–Sb 3.62, C–Sb 3.63 | 1.55 | 0.12 | yes |
| whole | whole | −532.2523 | −507.1402 | −0.355 | C–O 1.16, C–O 1.16 | C–S 3.37, O–S 3.50 | 2.17 | 0.04 | yes |
| whole | whole | −532.2523 | −507.1402 | −0.355 | C–O 1.16, C–O 1.16 | O–Sb 3.44, C–Sb 3.94 | 1.22 | 0.12 | yes |
| whole | whole | −532.2373 | −507.1402 | −0.340 | C–O 1.16, C–O 1.16 | O–Sb 3.84, C–Sb 3.87 | 1.82 | 0.14 | yes |
| whole | whole | −532.1997 | −507.1402 | −0.303 | C–O 1.16, C–O 1.16 | O–Sb 3.52, C–S 3.90 | 1.74 | 0.03 | yes |

#### CO

| Started | Ended | Energy (eV) | E_slab (eV) | Adsorption energy (eV) | Its bonds (Å) | Closest contacts (Å) | Height (Å) | Face's largest move (Å) | Counts |
| --- | --- | --- | --- | --- | --- | --- | --- | --- | --- |
| whole | whole | −523.4912 | −507.1402 | −0.312 | O–C 1.13 | C–Mg 2.78, O–S 3.73 | −0.01 | 0.16 | yes |
| whole | whole | −523.4904 | −507.1402 | −0.311 | O–C 1.13 | C–Mg 2.78, O–S 3.73 | −0.05 | 0.19 | yes |
| whole | whole | −523.3435 | −507.1402 | −0.164 | O–C 1.13 | C–S 3.56, O–S 3.80 | 1.42 | 0.12 | yes |
| whole | whole | −523.3421 | −507.1402 | −0.162 | O–C 1.13 | C–S 3.41, O–Sb 3.51 | 0.98 | 0.14 | yes |
| whole | whole | −523.3379 | −507.1402 | −0.158 | O–C 1.13 | C–S 3.45, O–S 3.76 | 1.28 | 0.18 | yes |
| whole | whole | −523.3374 | −507.1402 | −0.158 | O–C 1.13 | C–S 3.33, O–Sb 3.59 | 0.79 | 0.19 | yes |
| whole | whole | −523.3322 | −507.1402 | −0.153 | O–C 1.13 | C–S 3.53, O–Sb 3.89 | 1.60 | 0.12 | yes |
| whole | whole | −523.3237 | −507.1402 | −0.144 | O–C 1.13 | C–S 3.54, O–S 4.18 | 1.81 | 0.01 | yes |
| whole | whole | −523.3205 | −507.1402 | −0.141 | O–C 1.13 | C–Sb 3.67, O–Sb 3.92 | 1.58 | 0.11 | yes |
| whole | whole | −523.3130 | −507.1402 | −0.133 | O–C 1.13 | C–Sb 3.93, O–Sb 3.99 | 1.86 | 0.01 | yes |
| whole | whole | −523.2979 | −507.1402 | −0.118 | O–C 1.13 | C–S 3.54, O–S 3.90 | 2.20 | 0.01 | yes |
| whole | whole | −523.2893 | −507.1402 | −0.110 | O–C 1.13 | O–Sb 3.81, C–Sb 4.03 | 1.53 | 0.03 | yes |
| whole | whole | −523.2770 | −507.1402 | −0.097 | O–C 1.13 | C–Sb 4.14, O–Sb 4.89 | 2.52 | 0.13 | yes |
| whole | whole | −523.2650 | −507.1402 | −0.085 | O–C 1.13 | C–Sb 3.81, O–S 3.94 | 0.91 | 0.05 | yes |

#### NH₃

| Started | Ended | Energy (eV) | E_slab (eV) | Adsorption energy (eV) | Its bonds (Å) | Closest contacts (Å) | Height (Å) | Face's largest move (Å) | Counts |
| --- | --- | --- | --- | --- | --- | --- | --- | --- | --- |
| whole | whole | −528.7685 | −507.1402 | −0.852 | N–H 1.01, N–H 1.02, N–H 1.02 | N–Mg 2.31, H–S 2.58 | −0.56 | 0.26 | yes |
| whole | whole | −528.7676 | −507.1402 | −0.851 | N–H 1.01, N–H 1.01, N–H 1.02 | N–Mg 2.30, H–S 2.56 | −0.63 | 0.24 | yes |
| whole | whole | −528.7663 | −507.1402 | −0.849 | N–H 1.01, N–H 1.01, N–H 1.02 | N–Mg 2.31, H–S 2.52 | −0.61 | 0.25 | yes |
| whole | whole | −528.3745 | −507.1402 | −0.458 | N–H 1.01, N–H 1.01, N–H 1.02 | H–S 2.64, N–Sb 3.40 | 0.55 | 0.11 | yes |
| whole | whole | −528.3732 | −507.1402 | −0.456 | N–H 1.01, N–H 1.01, N–H 1.02 | H–S 2.64, N–Sb 3.29 | 0.53 | 0.12 | yes |
| whole | whole | −528.3186 | −507.1402 | −0.402 | N–H 1.01, N–H 1.01, N–H 1.01 | N–Sb 2.85, H–S 2.96 | 1.28 | 0.13 | yes |
| whole | whole | −528.3088 | −507.1402 | −0.392 | N–H 1.01, N–H 1.01, N–H 1.01 | N–Sb 2.86, H–S 2.87 | 1.36 | 0.08 | yes |
| whole | whole | −528.3084 | −507.1402 | −0.391 | N–H 1.01, N–H 1.01, N–H 1.02 | H–S 2.61, N–Sb 3.32 | 0.68 | 0.22 | yes |
| whole | whole | −528.2917 | −507.1402 | −0.375 | N–H 1.01, N–H 1.02, N–H 1.02 | H–O 2.27, N–Sb 2.98 | −0.19 | 0.28 | yes |
| whole | whole | −528.2363 | −507.1402 | −0.319 | N–H 1.01, N–H 1.01, N–H 1.01 | H–S 3.00, N–Sb 3.02 | 1.02 | 0.11 | yes |
| whole | whole | −528.2309 | −507.1402 | −0.314 | N–H 1.01, N–H 1.01, N–H 1.01 | H–Sb 3.18, N–Sb 3.44 | 0.94 | 0.07 | yes |
| whole | whole | −528.2130 | −507.1402 | −0.296 | N–H 1.01, N–H 1.01, N–H 1.01 | H–Sb 2.86, N–Sb 3.37 | 0.81 | 0.09 | yes |
| whole | whole | −528.1050 | −507.1402 | −0.188 | N–H 1.01, N–H 1.01, N–H 1.01 | N–Sb 3.58, H–Sb 3.63 | 1.88 | 0.06 | yes |
| whole | whole | −528.0893 | −507.1402 | −0.172 | N–H 1.01, N–H 1.01, N–H 1.01 | H–S 2.82, N–S 3.67 | 2.17 | 0.10 | yes |

For the most strongly bound try, H₂O, E = −523.4276 − (−507.1402) − (−15.3019) = −0.985 eV. The whole search took 8 minutes on a machine with 60 CPU cores.

### The check in DFT

These lowest tries are run as they are in r²SCAN+rVV10, with a dipole correction, a 600 eV cutoff and a 2×2×1 mesh. Forces remain, since DFT relaxes nothing here and the held atoms never moved. For the clean slab VASP printed:

```
       N       E                     dE             d eps       ncg     rms          rms(c)
DAV:   1    -0.913929420943E+03   -0.91393E+03   -0.16611E+01  5056   0.253E+01    0.404E+00
DAV:   2    -0.913792442688E+03    0.13698E+00   -0.17344E+00  5360   0.119E+01    0.226E+00
DAV:   3    -0.913784594269E+03    0.78484E-02   -0.53747E-01  5464   0.491E+00    0.154E+00
DAV:   4    -0.913781948805E+03    0.26455E-02   -0.60119E-02  5288   0.209E+00    0.107E+00
DAV:   5    -0.913785294113E+03   -0.33453E-02   -0.16958E-02  5424   0.135E+00    0.303E-01
DAV:   6    -0.913782618483E+03    0.26756E-02   -0.84273E-03  5088   0.114E+00    0.186E-01
DAV:   7    -0.913782828360E+03   -0.20988E-03   -0.19274E-03  4104   0.181E-01    0.111E-01
DAV:   8    -0.913782785667E+03    0.42693E-04   -0.70102E-05  2240   0.114E-01
   1 F= -.91378279E+03 E0= -.91378279E+03  d E =-.553723E-24

  FREE ENERGIE OF THE ION-ELECTRON SYSTEM (eV)
  ---------------------------------------------------
  free  energy   TOTEN  =      -913.78278567 eV

  energy  without entropy=     -913.78278567  energy(sigma->0) =     -913.78278567

 dipolmoment           0.000000      0.000000      0.007841 electrons x Angstroem
```

With H₂O:

```
       N       E                     dE             d eps       ncg     rms          rms(c)
DAV:   1    -0.929680805104E+03   -0.92968E+03   -0.15760E+01  5096   0.240E+01    0.338E+00
DAV:   2    -0.929802689054E+03   -0.12188E+00   -0.17356E+00  5560   0.747E+00    0.249E+00
DAV:   3    -0.929799200479E+03    0.34886E-02   -0.17010E-01  5576   0.283E+00    0.126E+00
DAV:   4    -0.929800073740E+03   -0.87326E-03   -0.44764E-02  5584   0.119E+00    0.308E-01
DAV:   5    -0.929799645259E+03    0.42848E-03   -0.10989E-02  5400   0.896E-01    0.200E-01
DAV:   6    -0.929799837408E+03   -0.19215E-03   -0.20566E-03  4800   0.277E-01    0.686E-02
DAV:   7    -0.929799961517E+03   -0.12411E-03   -0.36289E-04  2800   0.142E-01    0.311E-02
DAV:   8    -0.929800037810E+03   -0.76293E-04   -0.13040E-04  2488   0.127E-01
   1 F= -.92980004E+03 E0= -.92980004E+03  d E =-.918239E-15

  FREE ENERGIE OF THE ION-ELECTRON SYSTEM (eV)
  ---------------------------------------------------
  free  energy   TOTEN  =      -929.80003781 eV

  energy  without entropy=     -929.80003781  energy(sigma->0) =     -929.80003781

 dipolmoment           0.000000      0.000000     -0.187501 electrons x Angstroem

 POSITION                                       TOTAL-FORCE (eV/Angst)
 -----------------------------------------------------------------------------------
      2.55617      7.18723     23.16522         0.069971      0.012934      0.055550
      9.38450      7.72718     22.31038        -0.062998      0.065364      0.003092
      3.29688      3.03061     10.05022         0.019943      0.019937     -0.053029
      6.25926      2.09907     10.26671         0.007996      0.046699     -0.041098
      4.70082      8.58366     10.28118         0.022302      0.058494      0.011933
      2.33127      6.78120     10.46334        -0.024966      0.003145     -0.014457
      6.79002     10.34327     10.47212        -0.034880      0.012949      0.017667
      1.11587      0.91718     10.52762         0.017983     -0.004557     -0.023720
      5.09325      5.13186     10.51469        -0.043477     -0.056443     -0.050505
      9.68882      9.39094     10.66364        -0.021449     -0.053183      0.024407
      7.67725      7.48821     10.65413         0.024154     -0.031385      0.005989
      2.00389      4.54478     12.35535        -0.017176      0.002584     -0.028055
      7.98533      2.64427     12.37772         0.001387     -0.006054     -0.016781
      4.62269      6.93599     12.49334        -0.031688     -0.052326      0.109739
      5.46703      0.66934     12.54004        -0.014729     -0.052421      0.004921
      2.88194      1.67674     12.57994         0.087191      0.164168      0.079242
      7.35584      5.25372     12.61621        -0.104471      0.046007     -0.127744
      4.98551      3.34115     12.63197         0.037747      0.070832     -0.062289
      3.41711      9.93398     12.77330         0.106301     -0.093167     -0.107886
      6.39436      9.03351     13.02105        -0.037999     -0.056592     -0.193804
      1.87841      4.65875     17.81668        -0.004483     -0.086769      0.094280
      4.85566      3.75828     18.06443        -0.068185      0.007951      0.111927
      3.28727     10.35111     18.20577        -0.004900      0.042995      0.071517
      8.89037      8.43854     18.22153        -0.006663      0.139959      0.109941
      2.26977      1.61818     18.25780        -0.082072     -0.186186     -0.020505
      7.65811      2.62558     18.29770         0.020736     -0.032298      0.088451
      3.65009      6.75627     18.34440        -0.045647      0.086984      0.106241
      5.13981      0.65064     18.46002         0.038299      0.000176      0.149382
      6.26888      9.14747     18.48239        -0.027669      0.076203      0.192000
      8.55257      6.20555     20.14897        -0.082824     -0.002131      0.029630
      6.56207      4.28613     20.17558         0.015562      0.121901      0.009348
      3.23394      8.60351     20.30174         0.009737      0.024047     -0.032065
      4.04898      2.34468     20.31249        -0.012434      0.003565      0.045989
      1.48376      3.34391     20.37310         0.064532     -0.012469      0.003471
      5.93589      6.91316     20.39720         0.056018     -0.011329     -0.032353
      3.59330      5.05329     20.51583         0.002131     -0.063238      0.000970
      6.87543      1.17538     20.58906         0.042828     -0.019566     -0.021158
      1.88537      0.32117     20.83239        -0.021211     -0.016353      0.038280
      9.98855      6.95612     22.40303        -0.006094     -0.047976     -0.072405
      5.75290      6.99429     10.77498        -0.026012      0.028538     -0.032667
      4.43885      1.71428     10.91339         0.002098     -0.020128      0.011192
      1.70586      2.78873     11.18351        -0.004213     -0.012495      0.006744
      6.50778      3.81840     11.38930         0.010039     -0.008924      0.021464
      7.26591      0.82537     11.50867         0.004491     -0.016655     -0.000011
      8.81876      5.97710     11.47958        -0.003123      0.017316      0.021086
      3.19671      8.21011     11.61962        -0.008877      0.003680     -0.000843
      7.96891      9.25137     11.83057        -0.002776      0.004853     -0.001816
      5.24516     10.34539     12.14982         0.007716     -0.015933     -0.005461
      3.95161      5.01616     12.38034         0.005310      0.007388      0.035312
      4.32117      8.67610     18.45739        -0.131882     -0.222277     -0.149473
      3.02762      3.34687     18.68791         0.038550      0.264229     -0.016908
      8.27729      4.44089     19.00716         0.110098      0.106893     -0.105942
      5.07607      5.48214     19.21812        -0.038124      0.052171     -0.144758
      5.85923      2.46955     19.32907         0.007495      0.041447     -0.031236
      7.42744      7.71516     19.35816        -0.058608     -0.182549     -0.176900
      9.73842      9.87386     19.44843         0.127142     -0.083974     -0.239146
      3.43431      0.52131     19.62395        -0.020753      0.012258     -0.043817
      0.71676      1.58856     19.91687        -0.034327     -0.023032     -0.015123
      2.53820      6.69689     20.25590         0.054072     -0.021313      0.014908
      5.25101      3.37274      7.38610         0.070336      0.057602      0.024144
      8.29186      4.35443      9.42188        -0.035273     -0.076492     -0.007795
      9.36262      7.67644     13.61959        -0.005559      0.050873     -0.008979
      3.86508      4.96989     15.20056         0.015810      0.000991     -0.010571
      4.40770      8.72237     15.63717         0.030684     -0.010408     -0.025508
      6.88358      6.01582     17.21815        -0.015917     -0.044709      0.013929
      7.97287      9.29644     21.43645        -0.009117      0.053387      0.028173
     10.91901     10.13883     23.47634         0.027273      0.030872     -0.017314
      7.15028      2.41311      8.52209        -0.045730      0.062862      0.059386
      3.82753      4.59146      9.03801         0.050887     -0.034665      0.012444
      5.24992     10.17282      9.27495        -0.048995     -0.067681      0.138463
      9.17650      7.98335      9.40173         0.000183      0.064781      0.012113
      8.52823      4.04071     13.64472        -0.009986     -0.057069     -0.031451
      4.43335      1.84225     13.75940         0.041899      0.081364     -0.086521
      5.89149      7.41642     13.96825         0.003312     -0.005462      0.399889
     10.43252      9.64491     14.46512        -0.028235     -0.069249     -0.037621
      5.81369      4.04735     16.37262        -0.006033      0.097813      0.006687
      2.38129      6.27583     16.86949         0.059825      0.027793      0.084766
      0.71836      1.45267     17.07833        -0.095697     -0.057128     -0.052095
      7.71797      9.65154     17.19302         0.115460     -0.058860     -0.085553
      7.08595      5.69783     21.43079        -0.016653     -0.143908     -0.060090
      3.03900      3.50071     21.55368        -0.015136      0.056119     -0.015113
      4.48862      9.11464     21.77397         0.022232     -0.054194      0.005066
      5.98954      0.85351     22.32176        -0.032691      0.041421      0.040836
 -----------------------------------------------------------------------------------
    total drift:                               -0.004152      0.013341      0.002738
```

For H₂O alone:

```
  FREE ENERGIE OF THE ION-ELECTRON SYSTEM (eV)
  ---------------------------------------------------
  free  energy   TOTEN  =       -15.06444121 eV

  energy  without entropy=      -15.06444121  energy(sigma->0) =      -15.06444121
```

So E = −929.8000 − (−913.7828) − (−15.0644) = −0.953 eV, against PET-MAD's −0.985. The largest force on the molecule's atoms is 0.09 eV/Å.

With NH₃:

```
       N       E                     dE             d eps       ncg     rms          rms(c)
DAV:   1    -0.934715371198E+03   -0.93472E+03   -0.16024E+01  5128   0.241E+01    0.346E+00
DAV:   2    -0.934822131399E+03   -0.10676E+00   -0.17156E+00  5512   0.774E+00    0.252E+00
DAV:   3    -0.934818179796E+03    0.39516E-02   -0.18607E-01  5600   0.279E+00    0.126E+00
DAV:   4    -0.934818304395E+03   -0.12460E-03   -0.42005E-02  5536   0.113E+00    0.323E-01
DAV:   5    -0.934817976581E+03    0.32781E-03   -0.11059E-02  5368   0.813E-01    0.181E-01
DAV:   6    -0.934818240988E+03   -0.26441E-03   -0.18054E-03  4712   0.290E-01    0.690E-02
DAV:   7    -0.934818429603E+03   -0.18862E-03   -0.45801E-04  2872   0.147E-01    0.312E-02
DAV:   8    -0.934818554068E+03   -0.12446E-03   -0.20849E-04  2568   0.128E-01    0.142E-02
DAV:   9    -0.934818678455E+03   -0.12439E-03   -0.21674E-04  2512   0.111E-01    0.105E-02
DAV:  10    -0.934818790862E+03   -0.11241E-03   -0.13171E-04  2448   0.120E-01    0.844E-03
DAV:  11    -0.934818876613E+03   -0.85751E-04   -0.17696E-04  2512   0.980E-02    0.560E-03
DAV:  12    -0.934818940427E+03   -0.63814E-04   -0.97222E-05  2400   0.116E-01
   1 F= -.93481894E+03 E0= -.93481894E+03  d E =-.621614E-20

  FREE ENERGIE OF THE ION-ELECTRON SYSTEM (eV)
  ---------------------------------------------------
  free  energy   TOTEN  =      -934.81894043 eV

  energy  without entropy=     -934.81894043  energy(sigma->0) =     -934.81894043

 dipolmoment           0.000000      0.000000     -0.280414 electrons x Angstroem

 POSITION                                       TOTAL-FORCE (eV/Angst)
 -----------------------------------------------------------------------------------
      9.42227      6.33580     22.95441         0.003253     -0.059688      0.027478
      3.03132      6.55998     23.20799         0.107300     -0.030270      0.052724
     10.04232      7.82298     22.86498        -0.039740      0.074571      0.025280
      2.25857      6.84924     22.61835        -0.028165      0.005825     -0.106835
      3.29688      3.03061     10.05022         0.018711      0.017853     -0.050742
      6.25926      2.09907     10.26671         0.006217      0.044543     -0.037982
      4.70082      8.58366     10.28118         0.021278      0.054922      0.010908
      2.33127      6.78120     10.46334        -0.020723     -0.000557     -0.014700
      6.79002     10.34327     10.47212        -0.032311      0.012019      0.017875
      1.11587      0.91718     10.52762         0.015198     -0.002649     -0.022711
      5.09325      5.13186     10.51469        -0.040469     -0.053105     -0.047828
      9.68882      9.39094     10.66364        -0.020832     -0.050656      0.024800
      7.67725      7.48821     10.65413         0.021197     -0.032486      0.007270
      2.00389      4.54478     12.35535        -0.015812      0.004144     -0.025290
      7.98533      2.64427     12.37772         0.000133     -0.008627     -0.013546
      4.62269      6.93599     12.49334        -0.032823     -0.053882      0.112009
      5.46703      0.66934     12.54004        -0.012008     -0.054590      0.007179
      2.88194      1.67674     12.57994         0.082711      0.163693      0.082512
      7.35584      5.25372     12.61621        -0.108350      0.049452     -0.124754
      4.98551      3.34115     12.63197         0.040504      0.073512     -0.062914
      3.41711      9.93398     12.77330         0.108748     -0.090636     -0.108171
      6.39436      9.03351     13.02105        -0.037197     -0.055738     -0.192231
      1.87841      4.65875     17.81668        -0.034020     -0.119497      0.087255
      4.85566      3.75828     18.06443        -0.038189      0.002576      0.127793
      3.28727     10.35111     18.20577        -0.006013      0.024201      0.121074
      8.89037      8.43854     18.22153        -0.009535      0.125890      0.093684
      2.26977      1.61818     18.25780        -0.088366     -0.194884     -0.021550
      7.65811      2.62558     18.29770        -0.007821     -0.003548      0.108863
      3.65009      6.75627     18.34440        -0.022438      0.125798      0.137152
      5.13981      0.65064     18.46002         0.047862      0.017603      0.090145
      6.26888      9.14747     18.48239        -0.077975      0.048392      0.194188
      8.55563      6.20134     20.16622        -0.085498      0.005703      0.026132
      6.56138      4.28694     20.18184        -0.001981      0.118203     -0.007090
      3.24735      8.61024     20.32332        -0.002918      0.060031     -0.056310
      4.05053      2.34084     20.30811        -0.013404     -0.005406      0.049930
      1.47606      3.34222     20.37251         0.076364     -0.006272      0.019948
      5.93141      6.91626     20.40147         0.022734     -0.024948     -0.057477
      3.59643      5.03863     20.50908        -0.016467     -0.102067      0.002649
      6.87001      1.17733     20.58594         0.049222      0.009453     -0.026626
      1.88712      0.35409     20.84322        -0.028690     -0.014518      0.027225
      5.75290      6.99429     10.77498        -0.025933      0.029019     -0.032232
      4.43885      1.71428     10.91339         0.002621     -0.020367      0.012630
      1.70586      2.78873     11.18351        -0.004465     -0.012461      0.007799
      6.50778      3.81840     11.38930         0.009622     -0.008823      0.023033
      7.26591      0.82537     11.50867         0.004299     -0.017315      0.001863
      8.81876      5.97710     11.47958        -0.002960      0.018527      0.022543
      3.19671      8.21011     11.61962        -0.009780      0.003913      0.001316
      7.96891      9.25137     11.83057        -0.001962      0.004344      0.000521
      5.24516     10.34539     12.14982         0.007056     -0.016244     -0.002910
      3.95161      5.01616     12.38034         0.006008      0.007337      0.038963
      4.32117      8.67610     18.45739        -0.154205     -0.275383     -0.129955
      3.02762      3.34687     18.68791         0.040666      0.296809     -0.072195
      8.27729      4.44089     19.00716         0.162150      0.112974     -0.137325
      5.07607      5.48214     19.21812        -0.156257      0.071261     -0.227012
      5.85923      2.46955     19.32907        -0.001372      0.007309     -0.086741
      7.42744      7.71516     19.35816         0.015656     -0.128674     -0.161806
      9.73842      9.87386     19.44843         0.084776     -0.123124     -0.194949
      3.44001      0.51285     19.63027        -0.008352      0.011650     -0.031463
      0.70905      1.58717     19.90985        -0.033062      0.018875     -0.019030
      2.53961      6.70806     20.32935         0.045778     -0.032016      0.048611
      5.25101      3.37274      7.38610         0.070435      0.058924      0.022458
      8.29186      4.35443      9.42188        -0.033859     -0.073312     -0.007832
      9.36262      7.67644     13.61959        -0.007188      0.050835     -0.006727
      3.86508      4.96989     15.20056         0.033218     -0.009910     -0.015377
      4.40770      8.72237     15.63717         0.031520     -0.004136     -0.026886
      6.88358      6.01582     17.21815        -0.001307     -0.029869      0.061257
      7.95198      9.30802     21.41526         0.021848      0.095444      0.038697
     10.90577     10.17484     23.47382         0.052286      0.036891      0.014584
      7.15028      2.41311      8.52209        -0.033696      0.048089      0.039499
      3.82753      4.59146      9.03801         0.037393     -0.011539     -0.018935
      5.24992     10.17282      9.27495        -0.049851     -0.067004      0.103715
      9.17650      7.98335      9.40173        -0.002574      0.067875     -0.012892
      8.52823      4.04071     13.64472        -0.009258     -0.056878     -0.021291
      4.43335      1.84225     13.75940         0.043099      0.078427     -0.065587
      5.89149      7.41642     13.96825         0.010646     -0.011592      0.412625
     10.43252      9.64491     14.46512        -0.030081     -0.070675     -0.030983
      5.81369      4.04735     16.37262        -0.018700      0.079037     -0.022429
      2.38129      6.27583     16.86949         0.077736      0.065443      0.197585
      0.71836      1.45267     17.07833        -0.063899     -0.049213     -0.092235
      7.71797      9.65154     17.19302         0.128218     -0.043894     -0.075984
      7.07589      5.70512     21.42314        -0.026888     -0.167364     -0.014114
      3.03634      3.48440     21.54431         0.013193      0.091144     -0.026925
      4.49650      9.15447     21.78979         0.057955     -0.126965      0.007854
      5.96076      0.85422     22.30732        -0.080214      0.028271      0.000948
 -----------------------------------------------------------------------------------
    total drift:                               -0.000125      0.002978     -0.151565
```

For NH₃ alone:

```
  FREE ENERGIE OF THE ION-ELECTRON SYSTEM (eV)
  ---------------------------------------------------
  free  energy   TOTEN  =       -20.19720939 eV

  energy  without entropy=      -20.19720939  energy(sigma->0) =      -20.19720939
```

So E = −934.8189 − (−913.7828) − (−20.1972) = −0.839 eV, against PET-MAD's −0.852. The largest force on the molecule's atoms is 0.12 eV/Å.

With CO₂:

```
       N       E                     dE             d eps       ncg     rms          rms(c)
DAV:   1    -0.939297112304E+03   -0.93930E+03   -0.15925E+01  5112   0.243E+01    0.341E+00
DAV:   2    -0.939433130149E+03   -0.13602E+00   -0.19181E+00  5592   0.801E+00    0.251E+00
DAV:   3    -0.939429960927E+03    0.31692E-02   -0.17234E-01  5616   0.279E+00    0.130E+00
DAV:   4    -0.939431094402E+03   -0.11335E-02   -0.49973E-02  5616   0.127E+00    0.304E-01
DAV:   5    -0.939430569697E+03    0.52471E-03   -0.10848E-02  5384   0.949E-01    0.205E-01
DAV:   6    -0.939430778664E+03   -0.20897E-03   -0.24102E-03  5112   0.258E-01    0.804E-02
DAV:   7    -0.939430895807E+03   -0.11714E-03   -0.27934E-04  2608   0.126E-01    0.365E-02
DAV:   8    -0.939430947741E+03   -0.51934E-04   -0.17218E-04  2528   0.112E-01
   1 F= -.93943095E+03 E0= -.93943095E+03  d E =-.275315E-19

  FREE ENERGIE OF THE ION-ELECTRON SYSTEM (eV)
  ---------------------------------------------------
  free  energy   TOTEN  =      -939.43094774 eV

  energy  without entropy=     -939.43094774  energy(sigma->0) =     -939.43094774

 dipolmoment           0.000000      0.000000     -0.032378 electrons x Angstroem

 POSITION                                       TOTAL-FORCE (eV/Angst)
 -----------------------------------------------------------------------------------
      9.60837      7.16574     23.62818        -0.097969     -0.025151     -0.026986
      3.29688      3.03061     10.05022         0.019449      0.019566     -0.052277
      6.25926      2.09907     10.26671         0.006923      0.046082     -0.040173
      4.70082      8.58366     10.28118         0.021793      0.056086      0.010968
      2.33127      6.78120     10.46334        -0.021156     -0.000728     -0.014874
      6.79002     10.34327     10.47212        -0.032472      0.013502      0.017314
      1.11587      0.91718     10.52762         0.016091     -0.002262     -0.024907
      5.09325      5.13186     10.51469        -0.043797     -0.056193     -0.050856
      9.68882      9.39094     10.66364        -0.021416     -0.050122      0.024702
      7.67725      7.48821     10.65413         0.021120     -0.032038      0.005011
      2.00389      4.54478     12.35535        -0.012350      0.002095     -0.026757
      7.98533      2.64427     12.37772         0.001085     -0.005340     -0.015964
      4.62269      6.93599     12.49334        -0.032917     -0.056330      0.111077
      5.46703      0.66934     12.54004        -0.015941     -0.050669      0.003614
      2.88194      1.67674     12.57994         0.086138      0.165736      0.077182
      7.35584      5.25372     12.61621        -0.108039      0.046528     -0.129444
      4.98551      3.34115     12.63197         0.036393      0.079965     -0.061593
      3.41711      9.93398     12.77330         0.110437     -0.094160     -0.113624
      6.39436      9.03351     13.02105        -0.038892     -0.058975     -0.193387
      1.87841      4.65875     17.81668         0.000563     -0.000112      0.135924
      4.85566      3.75828     18.06443        -0.058091      0.050815      0.098000
      3.28727     10.35111     18.20577        -0.023700     -0.039458      0.072437
      8.89037      8.43854     18.22153         0.071453      0.018614      0.108540
      2.26977      1.61818     18.25780        -0.093929     -0.174047     -0.048190
      7.65811      2.62558     18.29770         0.003567      0.022639      0.051785
      3.65009      6.75627     18.34440        -0.018938      0.110782     -0.017128
      5.13981      0.65064     18.46002         0.014572     -0.000369      0.057190
      6.26888      9.14747     18.48239        -0.031678      0.010954      0.093268
      8.56346      6.20671     20.16822        -0.010486     -0.014942      0.023677
      6.56307      4.29400     20.17778        -0.005403      0.082118     -0.004311
      3.20977      8.57344     20.31798        -0.039143      0.004773     -0.067639
      4.04177      2.35756     20.31082         0.001736      0.014608      0.002363
      1.47710      3.34638     20.37359         0.072675      0.001757     -0.011522
      5.94122      6.90853     20.39295         0.010894     -0.015525     -0.057700
      3.57783      5.07237     20.49919        -0.045299     -0.036000      0.011541
      6.86791      1.18069     20.58146         0.052077      0.003459     -0.031407
      1.86255      0.29163     20.81278        -0.026402      0.048672      0.004770
      8.95605      7.45518     24.53334        -0.090683      0.097341      0.158437
      2.27735      6.79184     22.72782         0.180227     -0.045890     -0.174696
      5.75290      6.99429     10.77498        -0.025958      0.029083     -0.033173
      4.43885      1.71428     10.91339         0.001682     -0.021065      0.010936
      1.70586      2.78873     11.18351        -0.004146     -0.013378      0.006200
      6.50778      3.81840     11.38930         0.010104     -0.008323      0.020621
      7.26591      0.82537     11.50867         0.004731     -0.017869      0.001359
      8.81876      5.97710     11.47958        -0.003315      0.018926      0.021683
      3.19671      8.21011     11.61962        -0.008673      0.005008     -0.000104
      7.96891      9.25137     11.83057        -0.003444      0.005821     -0.001568
      5.24516     10.34539     12.14982         0.005921     -0.015760     -0.004568
      3.95161      5.01616     12.38034         0.004777      0.009016      0.026335
      4.32117      8.67610     18.45739        -0.062049     -0.091805     -0.078125
      3.02762      3.34687     18.68791         0.034164      0.154819     -0.017182
      8.27729      4.44089     19.00716         0.074992      0.031821     -0.065539
      5.07607      5.48214     19.21812         0.030392      0.022324     -0.126262
      5.85923      2.46955     19.32907        -0.005703     -0.010006     -0.016919
      7.42744      7.71516     19.35816        -0.026088     -0.063881     -0.075141
      9.73842      9.87386     19.44843         0.043264     -0.065335     -0.098666
      3.44085      0.50936     19.64784        -0.014333     -0.006456     -0.025251
      0.71277      1.58491     19.92056        -0.020335     -0.025489      0.012208
      2.52759      6.69886     20.13313         0.065360      0.000341      0.006926
      5.25101      3.37274      7.38610         0.070120      0.057626      0.023279
      8.29186      4.35443      9.42188        -0.035666     -0.075875     -0.007444
      9.36262      7.67644     13.61959        -0.006238      0.039065     -0.009723
      3.86508      4.96989     15.20056        -0.006818      0.021268      0.007832
      4.40770      8.72237     15.63717         0.028242     -0.025407     -0.023015
      6.88358      6.01582     17.21815        -0.003381     -0.030563      0.031202
      7.95344      9.31158     21.41128         0.019615      0.094288      0.020266
     10.92146     10.17891     23.46714         0.022918      0.037630     -0.043736
      7.15028      2.41311      8.52209        -0.045310      0.063034      0.057582
      3.82753      4.59146      9.03801         0.050565     -0.031420      0.010597
      5.24992     10.17282      9.27495        -0.049607     -0.067703      0.137221
      9.17650      7.98335      9.40173        -0.000290      0.068521     -0.003379
      8.52823      4.04071     13.64472        -0.010217     -0.065105     -0.009035
      4.43335      1.84225     13.75940         0.042336      0.071266     -0.079060
      5.89149      7.41642     13.96825         0.006446      0.003579      0.400902
     10.43252      9.64491     14.46512        -0.038597     -0.051892     -0.020148
      5.81369      4.04735     16.37262         0.018742      0.050118      0.003781
      2.38129      6.27583     16.86949         0.018632      0.000980     -0.196342
      0.71836      1.45267     17.07833        -0.050771     -0.065506      0.012636
      7.71797      9.65154     17.19302         0.053609      0.032980     -0.017615
      7.08147      5.70334     21.43245        -0.007545     -0.105191     -0.018719
      3.03718      3.51895     21.54641        -0.036190      0.011116      0.075836
      4.46801      9.10306     21.78740         0.013607     -0.051527      0.126781
      5.96809      0.85512     22.31178        -0.014033     -0.056855      0.052165
 -----------------------------------------------------------------------------------
    total drift:                                0.011807     -0.003620      0.022725
```

For CO₂ alone:

```
  FREE ENERGIE OF THE ION-ELECTRON SYSTEM (eV)
  ---------------------------------------------------
  free  energy   TOTEN  =       -25.19075556 eV

  energy  without entropy=      -25.19075556  energy(sigma->0) =      -25.19075556
```

So E = −939.4309 − (−913.7828) − (−25.1908) = −0.457 eV, against PET-MAD's −0.615. The largest force on the molecule's atoms is 0.26 eV/Å.

With H₂O, split:

```
       N       E                     dE             d eps       ncg     rms          rms(c)
DAV:   1    -0.929002343812E+03   -0.92900E+03   -0.15562E+01  5032   0.241E+01    0.326E+00
DAV:   2    -0.929139788612E+03   -0.13744E+00   -0.17271E+00  5480   0.725E+00    0.245E+00
DAV:   3    -0.929136267959E+03    0.35207E-02   -0.16917E-01  5616   0.290E+00    0.125E+00
DAV:   4    -0.929138293975E+03   -0.20260E-02   -0.50083E-02  5568   0.123E+00    0.341E-01
DAV:   5    -0.929137074383E+03    0.12196E-02   -0.11643E-02  5296   0.110E+00    0.225E-01
DAV:   6    -0.929137368851E+03   -0.29447E-03   -0.33438E-03  5312   0.267E-01    0.769E-02
DAV:   7    -0.929137489505E+03   -0.12065E-03   -0.10684E-04  2464   0.129E-01    0.432E-02
DAV:   8    -0.929137545956E+03   -0.56452E-04   -0.12968E-04  2440   0.117E-01
   1 F= -.92913755E+03 E0= -.92913755E+03  d E =-.345818E-23

  FREE ENERGIE OF THE ION-ELECTRON SYSTEM (eV)
  ---------------------------------------------------
  free  energy   TOTEN  =      -929.13754596 eV

  energy  without entropy=     -929.13754596  energy(sigma->0) =     -929.13754596

 dipolmoment           0.000000      0.000000     -0.049319 electrons x Angstroem

 POSITION                                       TOTAL-FORCE (eV/Angst)
 -----------------------------------------------------------------------------------
      5.40714      4.06245     23.34073        -0.024229      0.022512      0.092871
      8.68962      3.45375     21.19691        -0.007544     -0.003286      0.053979
      3.29688      3.03061     10.05022         0.018379      0.018423     -0.052467
      6.25926      2.09907     10.26671         0.006047      0.044499     -0.040416
      4.70082      8.58366     10.28118         0.021239      0.054504      0.008711
      2.33127      6.78120     10.46334        -0.019953     -0.002168     -0.016902
      6.79002     10.34327     10.47212        -0.030707      0.013603      0.014957
      1.11587      0.91718     10.52762         0.013453     -0.000708     -0.025645
      5.09325      5.13186     10.51469        -0.042174     -0.054310     -0.050571
      9.68882      9.39094     10.66364        -0.020649     -0.048522      0.023767
      7.67725      7.48821     10.65413         0.018413     -0.032549      0.005002
      2.00389      4.54478     12.35535        -0.012596      0.003725     -0.029497
      7.98533      2.64427     12.37772         0.000426     -0.006408     -0.016211
      4.62269      6.93599     12.49334        -0.038517     -0.056057      0.106586
      5.46703      0.66934     12.54004        -0.011750     -0.053893      0.002841
      2.88194      1.67674     12.57994         0.082397      0.165070      0.073601
      7.35584      5.25372     12.61621        -0.106913      0.048301     -0.126688
      4.98551      3.34115     12.63197         0.035424      0.081167     -0.062905
      3.41711      9.93398     12.77330         0.109047     -0.093537     -0.107681
      6.39436      9.03351     13.02105        -0.040561     -0.055189     -0.191987
      1.87841      4.65875     17.81668        -0.050025     -0.247898      0.330825
      4.85566      3.75828     18.06443        -0.092209     -0.005816     -0.001873
      3.28727     10.35111     18.20577        -0.002217     -0.049285      0.260350
      8.89037      8.43854     18.22153         0.124987      0.066466      0.044371
      2.26977      1.61818     18.25780        -0.067607      0.012537      0.398372
      7.65811      2.62558     18.29770         0.099261     -0.221370     -0.250889
      3.65009      6.75627     18.34440         0.012861      0.136870     -0.261793
      5.13981      0.65064     18.46002         0.026578      0.053686      0.094942
      6.26888      9.14747     18.48239         0.034127      0.021557      0.005445
      8.54924      6.19660     20.14712        -0.008922      0.025249     -0.056788
      6.58621      4.30899     20.14122         0.023154      0.095894      0.033326
      3.16850      8.53340     20.32688        -0.034007      0.055120     -0.050180
      4.05480      2.37964     20.32634        -0.001991     -0.044719      0.074498
      1.31978      3.25897     20.47239         0.015678     -0.007923     -0.100741
      5.90755      6.90982     20.39920         0.039982     -0.014131     -0.014552
      3.47954      5.00876     20.39749        -0.033029     -0.052964      0.057958
      6.87771      1.17704     20.58076         0.005032     -0.014748     -0.015473
      1.86197      0.19235     20.77509        -0.048467     -0.007775      0.020067
      5.15250      4.44911     22.49638        -0.029093     -0.030902     -0.115221
      5.75290      6.99429     10.77498        -0.026992      0.028673     -0.033039
      4.43885      1.71428     10.91339         0.001177     -0.020209      0.011510
      1.70586      2.78873     11.18351        -0.003455     -0.013121      0.007024
      6.50778      3.81840     11.38930         0.009211     -0.009060      0.021607
      7.26591      0.82537     11.50867         0.003837     -0.015755     -0.000171
      8.81876      5.97710     11.47958        -0.003231      0.015534      0.019413
      3.19671      8.21011     11.61962        -0.006837      0.003185     -0.002551
      7.96891      9.25137     11.83057        -0.005397      0.007874     -0.002824
      5.24516     10.34539     12.14982         0.008455     -0.014057     -0.006213
      3.95161      5.01616     12.38034         0.003688      0.008131      0.029222
      4.32117      8.67610     18.45739         0.034884     -0.154106      0.019709
      3.02762      3.34687     18.68791         0.509972      0.394682      0.353957
      8.27729      4.44089     19.00716        -0.296485      0.320333     -0.222281
      5.07607      5.48214     19.21812         0.058546     -0.030992     -0.116233
      5.85923      2.46955     19.32907         0.155931      0.098549      0.009261
      7.42744      7.71516     19.35816        -0.098819     -0.371937      0.178144
      9.73842      9.87386     19.44843        -0.163464     -0.230631     -0.042548
      3.47307      0.49483     19.68987        -0.018298     -0.007467     -0.017562
      0.71686      1.45805     19.86573        -0.010181     -0.010066      0.019521
      2.48006      6.67196     20.03620         0.031708     -0.028680      0.017301
      5.25101      3.37274      7.38610         0.070345      0.058016      0.024038
      8.29186      4.35443      9.42188        -0.034545     -0.075503     -0.009295
      9.36262      7.67644     13.61959        -0.004064      0.044365      0.002257
      3.86508      4.96989     15.20056        -0.050189      0.034364      0.005441
      4.40770      8.72237     15.63717         0.010669     -0.019601     -0.005445
      6.88358      6.01582     17.21815        -0.035103     -0.037310     -0.091397
      7.95447      9.32037     21.40492         0.004794      0.050686      0.001994
     10.96627     10.21904     23.46666        -0.010423      0.008800     -0.032162
      7.15028      2.41311      8.52209        -0.041455      0.058583      0.048801
      3.82753      4.59146      9.03801         0.046414     -0.029339     -0.000272
      5.24992     10.17282      9.27495        -0.050695     -0.066518      0.134233
      9.17650      7.98335      9.40173        -0.001090      0.068425     -0.015761
      8.52823      4.04071     13.64472        -0.013138     -0.063150     -0.014849
      4.43335      1.84225     13.75940         0.042230      0.074698     -0.068035
      5.89149      7.41642     13.96825         0.024603     -0.017511      0.410097
     10.43252      9.64491     14.46512        -0.044604     -0.051431     -0.027390
      5.81369      4.04735     16.37262         0.062989      0.080729      0.056269
      2.38129      6.27583     16.86949         0.029389      0.015025     -0.373054
      0.71836      1.45267     17.07833        -0.189894      0.143717     -0.307659
      7.71797      9.65154     17.19302        -0.015688      0.005357      0.031692
      7.02382      5.70076     21.47849        -0.034096     -0.103584     -0.083184
      3.40279      3.59682     21.73970         0.032013      0.095505     -0.138147
      4.44140      9.03794     21.79486         0.077363     -0.057218      0.052633
      5.99022      0.82526     22.32099        -0.023399     -0.003014      0.041960
 -----------------------------------------------------------------------------------
    total drift:                                0.018466      0.003663      0.028270
```

So E = −929.1375 − (−913.7828) − (−15.0644) = −0.290 eV, against PET-MAD's −0.326. The largest force on the molecule's atoms is 0.12 eV/Å.

### Result

| Molecule | PET-MAD (eV) | DFT at that geometry, where checked (eV) | Closest contacts (Å) |
| --- | --- | --- | --- |
| H₂O | −0.99 | −0.95 | O–Mg 2.23, H–S 2.28 |
| NH₃ | −0.85 | −0.84 | N–Mg 2.31, H–S 2.58 |
| CO₂ | −0.61 | −0.46 | O–Mg 2.61, C–S 3.29 |
| H₂O, split | −0.33 | −0.29 | H–O 0.96, O–Sb 2.09 |
| CO | −0.31 |  | C–Mg 2.78, O–S 3.73 |

DFT differs from PET-MAD by +0.03, +0.01, +0.16 and +0.04 eV. The largest in size, 0.16 eV, is taken as PET-MAD's error bar for the molecules that were checked.

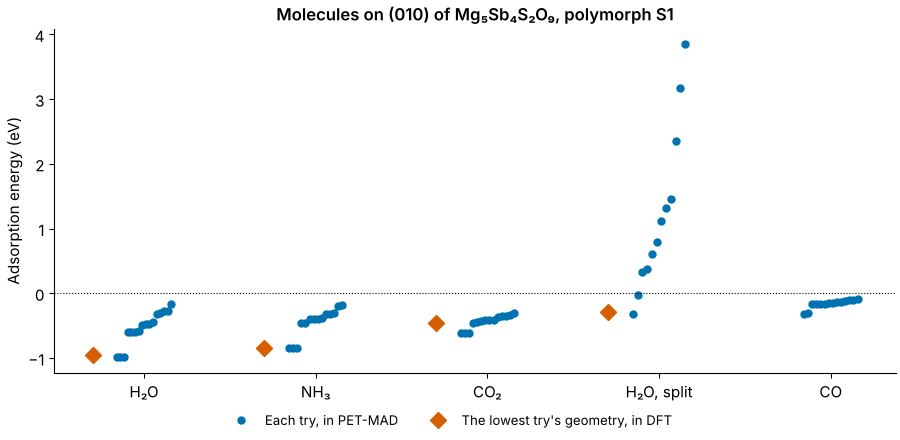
The adsorption energy at the end of each try that counts. Below zero the molecule is bound.

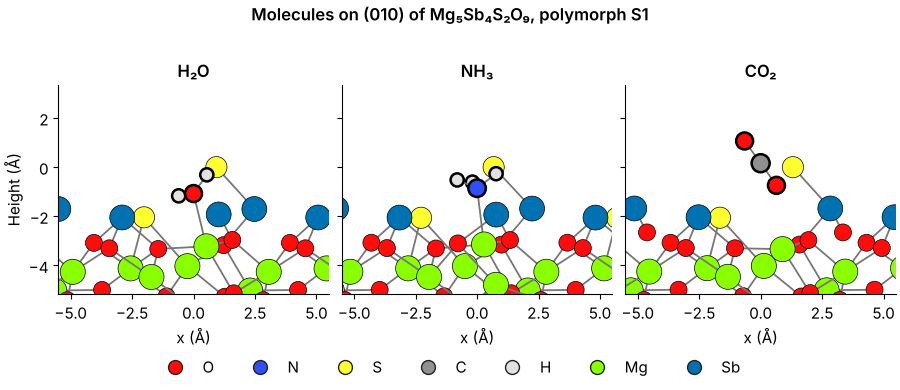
The geometries of the most strongly bound molecules in PET-MAD, seen along y, with a slice of the slab 7.2 Å deep. The molecule's atoms have heavy outlines and are drawn in front, and heights are from the face's outermost atom, which can lie outside the slice.

### Limits

These are static energies at 0 K for one molecule in each cell, with no zero-point energy or entropy. No barrier to splitting was calculated, and a search from random starts can miss the lowest site. Molecules with a spin, such as O₂, were left out, as PET-MAD has none. CO₂ was only started straight, and its lowest try stayed nearly so. Bent and bonded to the face, it might bind far more strongly.

